# Simulated properties of Mg5Sb4S2O9, polymorph F3

The nominal charges in Mg5Sb4S2O9 are Mg +2, Sb +3, S -2 and O -2. A structure search gave the polymorphs and their orderings their names. “The learned potential” is the interatomic potential of that search. Our DFT code, like VASP, is a plane-wave DFT code. These logs supplement a report on the compound, whose other calculations supply the inputs that aren't derived here.

F3-1, one ordering of polymorph F3, as relaxed in r²SCAN+rVV10 with no U, in fractional coordinates:
P1; a 5.301, b 7.949, c 8.178, α 71.1, β 88.6, γ 72.8
Mg 0.399 0.739 0.464
Mg 0.753 0.961 0.476
Mg 0.564 0.364 0.414
Mg 0.993 0.500 0.543
Mg 0.182 0.048 0.634
Sb 0.145 0.217 0.202
Sb 0.588 0.234 0.782
Sb 0.524 0.659 0.869
Sb 0.941 0.696 0.178
S 0.098 0.635 0.770
S 0.307 0.916 0.977
O 0.749 0.763 0.368
O 0.106 0.001 0.393
O 0.284 0.269 0.627
O 0.253 0.598 0.348
O 0.486 0.194 0.306
O 0.508 0.845 0.638
O 0.908 0.419 0.302
O 0.643 0.467 0.614
O 0.797 0.118 0.621
Mg has 5 or 6 S/O at 1.94–2.68 Å (uncounted ones from 2.36); Sb has 3 S/O at 1.95–2.49 Å.
By those neighbours, the Mg polyhedra share corners and edges with one another and form sheets; the Sb polyhedra share corners with one another and form isolated groups. All the bonds between cations and anions together form sheets.

F3-2, an ordering of polymorph F3, as relaxed in r²SCAN+rVV10 with no U, in fractional coordinates:
P1; a 5.210, b 8.105, c 8.883, α 108.7, β 93.3, γ 108.3
Mg 0.611 0.733 0.518
Mg 0.208 0.929 0.484
Mg 0.461 0.353 0.559
Mg 0.981 0.526 0.428
Mg 0.751 0.079 0.386
Sb 0.816 0.171 0.786
Sb 0.298 0.218 0.222
Sb 0.573 0.657 0.168
Sb 0.099 0.753 0.792
S 0.200 0.446 0.784
S 0.716 0.892 0.052
O 0.289 0.768 0.611
O 0.938 0.976 0.654
O 0.670 0.280 0.341
O 0.772 0.591 0.624
O 0.582 0.157 0.598
O 0.875 0.697 0.343
O 0.477 0.831 0.350
O 0.305 0.456 0.382
O 0.148 0.118 0.392
Mg has 4 to 6 S/O at 1.96–2.53 Å; Sb has 3 S/O at 1.95–2.68 Å.
By those neighbours, the Mg polyhedra share corners and edges with one another and form sheets; the Sb polyhedra share corners with one another and form isolated groups. All the bonds between cations and anions together form sheets.

A calculation below may use another cell or other axes, or relax the structure again.

## Charges and bonding of Mg5Sb4S2O9 in polymorph F3

Values are for ordering F3-1 (P1) alone. It stands for 93% of this polymorph's weight at 300 K, which includes any orderings that have no DFT of their own.

Bader's analysis divides space at the surfaces across which the electron density has no gradient, so that each nucleus has a basin. The basins were found in the density of all electrons, rebuilt from the projector-augmented waves, with the weights of Yu and Trinkle in critic2. The smooth valence density was then added up in them, since a grid can't resolve the cusps at the nuclei.

The cell has 20 atoms, and these vectors in Å, which fix the axes x, y and z and all fractional coordinates: a₁ = (5.3011, -0.0024, 0.0198); a₂ = (2.3527, 7.5931, -0.0010); a₃ = (0.1737, 2.7268, 7.7081). The density is that of r²SCAN+rVV10 in VASP at 600 eV, on a 5×3×3 mesh of k-points, and is tabulated on a grid of 90×144×144 points.

```
       N       E                     dE             d eps       ncg     rms          rms(c)
DAV:   1    -0.229338184432E+03   -0.22934E+03   -0.72924E+00  7424   0.391E+01    0.450E+00
DAV:   2    -0.228832399822E+03    0.50578E+00   -0.15708E+00  7576   0.283E+01    0.132E+00
DAV:   3    -0.228856388946E+03   -0.23989E-01   -0.59471E-01  7912   0.766E+00    0.116E+00
DAV:   4    -0.228849869215E+03    0.65197E-02   -0.50635E-02  7608   0.307E+00    0.839E-01
DAV:   5    -0.228851526358E+03   -0.16571E-02   -0.10069E-02  7912   0.187E+00    0.256E-01
DAV:   6    -0.228850560840E+03    0.96552E-03   -0.68917E-03  7768   0.151E+00    0.887E-02
DAV:   7    -0.228850517880E+03    0.42961E-04   -0.16082E-03  7272   0.395E-01    0.537E-02
DAV:   8    -0.228850527305E+03   -0.94250E-05   -0.20161E-04  6840   0.243E-01    0.414E-02
DAV:   9    -0.228850490900E+03    0.36405E-04   -0.14863E-04  6352   0.138E-01    0.196E-02
DAV:  10    -0.228850485871E+03    0.50293E-05   -0.11945E-05  3568   0.775E-02
   1 F= -.22885049E+03 E0= -.22885049E+03  d E =-.518972E-33
```

This is critic2's table, with the atoms in order of atomic number. Volumes are in bohr³, each of 0.14818 Å³. The last column has the valence electrons in each basin, and the columns cp, ncp and mult, which label the sites, aren't used. Nor are Pop and Lap, the sums of the whole density and its Laplacian, which the cusps spoil.

```
* Integrated atomic properties
# Integrable properties 1 to 4
# Id   cp   ncp   Name  Z   mult     Volume            Pop             Lap          electrons
  1    1    1      O    8   --   1.03314860E+02  9.49016592E+00 -5.33450758E-01  7.44877242E+00
  2    2    2      O    8   --   1.04161185E+02  9.46343069E+00  1.11612685E-01  7.45256235E+00
  3    3    3      O    8   --   9.95432368E+01  9.47805384E+00  2.80056799E-01  7.45980937E+00
  4    4    4      O    8   --   1.01646344E+02  9.54545855E+00 -9.72005994E-03  7.46313295E+00
  5    5    5      O    8   --   1.21072795E+02  9.47679219E+00  1.51468662E+00  7.42278452E+00
  6    6    6      O    8   --   8.93234359E+01  9.47419920E+00 -1.87452375E+00  7.44510229E+00
  7    7    7      O    8   --   1.01725363E+02  9.39259265E+00  8.15296525E-01  7.39377143E+00
  8    8    8      O    8   --   9.42995121E+01  9.49581117E+00  1.89665958E+00  7.46832276E+00
  9    9    9      O    8   --   9.78585006E+01  9.48524134E+00  5.49427715E-02  7.45857578E+00
  10   10   10     Mg   12  --   3.37909169E+01  1.02861707E+01  1.37074306E+00  3.16012934E-01
  11   11   11     Mg   12  --   3.33763104E+01  1.02139749E+01  6.87098883E-01  3.13228342E-01
  12   12   12     Mg   12  --   3.34554381E+01  1.02040161E+01  1.58401659E-01  3.16037667E-01
  13   13   13     Mg   12  --   3.35952160E+01  1.02269739E+01 -2.64525888E-01  3.24775107E-01
  14   14   14     Mg   12  --   3.44079982E+01  1.02263346E+01 -8.89979054E-01  3.27103266E-01
  15   15   15     S    16  --   1.95241794E+02  1.72051635E+01 -4.87824039E+00  7.21126042E+00
  16   16   16     S    16  --   2.01683000E+02  1.69512139E+01 -1.89111408E+00  7.07937272E+00
  17   17   17     Sb   51  --   1.59940012E+02  4.88291819E+01 -3.47542679E-01  1.31590557E+01
  18   18   18     Sb   51  --   1.60481882E+02  4.75947630E+01  1.14482146E+01  1.31808168E+01
  19   19   19     Sb   51  --   1.54709195E+02  6.23666134E+01 -8.67604918E+00  1.35726302E+01
  20   20   20     Sb   51  --   1.41182235E+02  4.78723804E+01  1.02743267E+00  1.31868736E+01
------------------------------------------------------------------------------------------------
  Sum                            2.09480923E+03  3.77278532E+02  6.12376816E-12  1.36000001E+02
```

critic2 took 5.8 s, reading the grids included, with 16 threads (AMD EPYC).

The basins hold 136.000 of the cell's 136 valence electrons, and fill 310.42 of its 310.42 Å³. An atom's charge is the valence count that the calculation gives it, less the electrons N in its basin. Its radius is that of a sphere of the basin's volume.

| Site | Atoms | Fractional position | Valence | N | Charge (e) | Volume (Å³) | Radius (Å) |
| --- | --- | --- | --- | --- | --- | --- | --- |
| Mg1 | 1 | 0.399 0.739 0.464 | 2 | 0.316 | +1.684 | 5.01 | 1.06 |
| Mg2 | 1 | 0.753 0.961 0.476 | 2 | 0.313 | +1.687 | 4.95 | 1.06 |
| Mg3 | 1 | 0.564 0.364 0.414 | 2 | 0.316 | +1.684 | 4.96 | 1.06 |
| Mg4 | 1 | 0.993 0.500 0.543 | 2 | 0.325 | +1.675 | 4.98 | 1.06 |
| Mg5 | 1 | 0.182 0.048 0.634 | 2 | 0.327 | +1.673 | 5.10 | 1.07 |
| Sb1 | 1 | 0.145 0.217 0.203 | 15 | 13.159 | +1.841 | 23.70 | 1.78 |
| Sb2 | 1 | 0.588 0.234 0.782 | 15 | 13.181 | +1.819 | 23.78 | 1.78 |
| Sb3 | 1 | 0.524 0.659 0.869 | 15 | 13.573 | +1.427 | 22.93 | 1.76 |
| Sb4 | 1 | 0.941 0.696 0.178 | 15 | 13.187 | +1.813 | 20.92 | 1.71 |
| S1 | 1 | 0.098 0.635 0.770 | 6 | 7.211 | -1.211 | 28.93 | 1.90 |
| S2 | 1 | 0.307 0.916 0.977 | 6 | 7.079 | -1.079 | 29.89 | 1.93 |
| O1 | 1 | 0.749 0.763 0.368 | 6 | 7.449 | -1.449 | 15.31 | 1.54 |
| O2 | 1 | 0.106 0.001 0.393 | 6 | 7.453 | -1.453 | 15.44 | 1.54 |
| O3 | 1 | 0.284 0.269 0.627 | 6 | 7.460 | -1.460 | 14.75 | 1.52 |
| O4 | 1 | 0.253 0.598 0.348 | 6 | 7.463 | -1.463 | 15.06 | 1.53 |
| O5 | 1 | 0.486 0.194 0.306 | 6 | 7.423 | -1.423 | 17.94 | 1.62 |
| O6 | 1 | 0.508 0.845 0.638 | 6 | 7.445 | -1.445 | 13.24 | 1.47 |
| O7 | 1 | 0.908 0.419 0.302 | 6 | 7.394 | -1.394 | 15.07 | 1.53 |
| O8 | 1 | 0.643 0.467 0.614 | 6 | 7.468 | -1.468 | 13.97 | 1.49 |
| O9 | 1 | 0.797 0.118 0.621 | 6 | 7.459 | -1.459 | 14.50 | 1.51 |

For an error bar the charges were found again in r²SCAN with lighter settings: 500 eV, a 3×2×2 mesh, a grid of 80×120×120 points and no rVV10.

```
* Integrated atomic properties
# Integrable properties 1 to 4
# Id   cp   ncp   Name  Z   mult     Volume            Pop             Lap          electrons
  1    1    1      O    8   --   1.03254960E+02  9.47862573E+00  8.58649410E-01  7.44901601E+00
  2    2    2      O    8   --   1.04068975E+02  9.47545866E+00  1.67469444E+00  7.45209597E+00
  3    3    3      O    8   --   9.95774327E+01  9.48484246E+00 -2.79837527E+00  7.46104675E+00
  4    4    4      O    8   --   1.01742154E+02  9.48773852E+00 -5.22198856E-01  7.46508100E+00
  5    5    5      O    8   --   1.21212223E+02  9.46993499E+00  7.66389030E-02  7.42406920E+00
  6    6    6      O    8   --   8.91627936E+01  9.44780557E+00  2.31319001E+00  7.44345855E+00
  7    7    7      O    8   --   1.01548504E+02  9.38259006E+00 -7.79446634E-01  7.39263661E+00
  8    8    8      O    8   --   9.41769179E+01  9.46985134E+00 -6.32626290E-01  7.46687794E+00
  9    9    9      O    8   --   9.79367669E+01  9.48536405E+00  9.24032538E-01  7.45942357E+00
  10   10   10     Mg   12  --   3.39711949E+01  1.01852032E+01 -6.22277535E-01  3.17167999E-01
  11   11   11     Mg   12  --   3.35501920E+01  1.01975076E+01 -8.97468396E-01  3.14468560E-01
  12   12   12     Mg   12  --   3.36584165E+01  1.01956446E+01 -1.57364125E+00  3.17359971E-01
  13   13   13     Mg   12  --   3.38049735E+01  1.02181278E+01  7.12533745E-01  3.26328376E-01
  14   14   14     Mg   12  --   3.45859493E+01  1.02325711E+01  5.13814167E-01  3.28354606E-01
  15   15   15     S    16  --   1.95327304E+02  1.69988285E+01  1.72237890E+00  7.21273686E+00
  16   16   16     S    16  --   2.01405863E+02  1.68561611E+01  9.76296514E-01  7.08043617E+00
  17   17   17     Sb   51  --   1.59632204E+02  4.74588575E+01 -2.46810234E-01  1.31558239E+01
  18   18   18     Sb   51  --   1.60248056E+02  6.84618853E+01  3.11191123E+00  1.31763454E+01
  19   19   19     Sb   51  --   1.54862831E+02  5.02896601E+01 -5.03953659E+00  1.35745397E+01
  20   20   20     Sb   51  --   1.41081519E+02  4.73640110E+01  2.28241185E-01  1.31827351E+01
------------------------------------------------------------------------------------------------
  Sum                            2.09480923E+03  3.83640669E+02  6.42319531E-13  1.36000002E+02
```

critic2 took 3.5 s, reading the grids included, with 16 threads (AMD EPYC).

Then they were found with those settings in the hybrid HSE06.

```
       N       E                     dE             d eps       ncg     rms          rms(c)
DAV:   1    -0.137746483836E+03   -0.13775E+03   -0.26638E+00  2324   0.153E+01    0.752E-01
DAV:   2    -0.137776740506E+03   -0.30257E-01   -0.22654E-01  2242   0.705E+00    0.818E-01
DAV:   3    -0.137776100636E+03    0.63987E-03   -0.27697E-02  2072   0.187E+00    0.686E-01
DAV:   4    -0.137775557573E+03    0.54306E-03   -0.59742E-03  1920   0.733E-01    0.512E-01
DAV:   5    -0.137775184298E+03    0.37327E-03   -0.70234E-04   956   0.549E-01    0.384E-01
DAV:   6    -0.137774944235E+03    0.24006E-03   -0.68422E-04   902   0.641E-01    0.290E-01
DAV:   7    -0.137774826986E+03    0.11725E-03   -0.69441E-04   800   0.587E-01    0.218E-01
DAV:   8    -0.137774799048E+03    0.27937E-04   -0.68337E-04   798   0.694E-01    0.163E-01
DAV:   9    -0.137774862727E+03   -0.63679E-04   -0.12247E-03   896   0.602E-01    0.122E-01
DAV:  10    -0.137774912673E+03   -0.49946E-04   -0.53168E-04   750   0.655E-01    0.920E-02
DAV:  11    -0.137774977990E+03   -0.65317E-04   -0.69852E-04   744   0.524E-01    0.697E-02
DAV:  12    -0.137775026843E+03   -0.48853E-04   -0.42836E-04   688   0.612E-01    0.532E-02
DAV:  13    -0.137775072974E+03   -0.46131E-04   -0.42497E-04   700   0.436E-01    0.403E-02
DAV:  14    -0.137775112356E+03   -0.39382E-04   -0.34805E-04   688   0.567E-01
   1 F= -.13777511E+03 E0= -.13777511E+03  d E =-.330254E-29
```

```
* Integrated atomic properties
# Integrable properties 1 to 4
# Id   cp   ncp   Name  Z   mult     Volume            Pop             Lap          electrons
  1    1    1      O    8   --   1.03360899E+02  9.48220615E+00  8.71953651E-01  7.45301848E+00
  2    2    2      O    8   --   1.04156917E+02  9.47913547E+00  1.67549845E+00  7.45612123E+00
  3    3    3      O    8   --   9.95719195E+01  9.48654846E+00 -2.82244996E+00  7.46299515E+00
  4    4    4      O    8   --   1.01754093E+02  9.48933391E+00 -4.62137577E-01  7.46709196E+00
  5    5    5      O    8   --   1.21469838E+02  9.47616108E+00 -2.60381578E-01  7.43097828E+00
  6    6    6      O    8   --   8.92189291E+01  9.45164332E+00  2.18204005E+00  7.44783160E+00
  7    7    7      O    8   --   1.01968066E+02  9.39587189E+00 -8.02071942E-01  7.40599992E+00
  8    8    8      O    8   --   9.43581493E+01  9.47682319E+00  3.32410348E-01  7.47404378E+00
  9    9    9      O    8   --   9.79823548E+01  9.48771117E+00  7.79950272E-01  7.46201417E+00
  10   10   10     Mg   12  --   3.40577742E+01  1.01919362E+01 -6.13364999E-01  3.23214161E-01
  11   11   11     Mg   12  --   3.36551408E+01  1.02046337E+01 -8.99056300E-01  3.20877207E-01
  12   12   12     Mg   12  --   3.37489672E+01  1.02021803E+01 -1.40337428E+00  3.23263211E-01
  13   13   13     Mg   12  --   3.39304181E+01  1.02257321E+01  7.13514461E-01  3.33210150E-01
  14   14   14     Mg   12  --   3.46687987E+01  1.02394166E+01  5.04543328E-01  3.34516937E-01
  15   15   15     S    16  --   1.95895064E+02  1.70068022E+01  1.87332906E+00  7.22051819E+00
  16   16   16     S    16  --   2.02717665E+02  1.68777526E+01  9.61666821E-01  7.10190645E+00
  17   17   17     Sb   51  --   1.58638813E+02  4.74324142E+01 -2.91187480E-01  1.31295326E+01
  18   18   18     Sb   51  --   1.59475739E+02  6.84377479E+01  3.08974922E+00  1.31521971E+01
  19   19   19     Sb   51  --   1.54317449E+02  5.02658743E+01 -5.61565484E+00  1.35510257E+01
  20   20   20     Sb   51  --   1.39862236E+02  4.73307830E+01  1.85023290E-01  1.31496459E+01
------------------------------------------------------------------------------------------------
  Sum                            2.09480923E+03  3.83640708E+02  1.53116408E-12  1.36000002E+02
```

The error bar is the root of the sum of the squares of the two changes in each element's mean. It covers the settings and the choice between these two functionals, and not the choice of how to divide space.

| Element | First run (e) | Lighter settings (e) | HSE06 (e) | ± |
| --- | --- | --- | --- | --- |
| Mg | +1.681 | +1.679 | +1.673 | 0.006 |
| Sb | +1.725 | +1.728 | +1.754 | 0.027 |
| S | -1.145 | -1.147 | -1.161 | 0.015 |
| O | -1.446 | -1.446 | -1.451 | 0.005 |

Hirshfeld's rule divides space otherwise. It shares the density at each point among the atoms in proportion to their free, neutral densities, and usually gives smaller charges. Here it was applied to the smooth valence density of the first run.

```
* Integrated atomic properties
# Integrable properties 1 to 4
# Id   cp   ncp   Name  Z   mult     Volume            Pop             Lap          electrons
  1    1    1      O    8   --   5.56167073E+01  8.36019850E+00 -2.78684953E+00  6.30337361E+00
  2    2    2      O    8   --   5.56259082E+01  8.32802827E+00 -2.81366064E+00  6.30378506E+00
  3    3    3      O    8   --   5.44894060E+01  8.34805132E+00 -2.76658621E+00  6.31121823E+00
  4    4    4      O    8   --   5.51483656E+01  8.41334605E+00 -2.77751758E+00  6.31496000E+00
  5    5    5      O    8   --   6.32548455E+01  8.40971851E+00 -2.60111002E+00  6.34074327E+00
  6    6    6      O    8   --   5.18660402E+01  8.34810920E+00 -2.78693086E+00  6.30023451E+00
  7    7    7      O    8   --   5.60135963E+01  8.30154996E+00 -2.81599112E+00  6.29460564E+00
  8    8    8      O    8   --   5.30486118E+01  8.36012571E+00 -2.83447084E+00  6.31906599E+00
  9    9    9      O    8   --   5.42550887E+01  8.35357272E+00 -2.77664096E+00  6.30970005E+00
  10   10   10     Mg   12  --   9.86660749E+01  1.16807714E+01  3.37196719E+00  1.73911297E+00
  11   11   11     Mg   12  --   1.03734208E+02  1.16066353E+01  3.45536984E+00  1.73400723E+00
  12   12   12     Mg   12  --   1.01174192E+02  1.15986705E+01  3.52849935E+00  1.74339879E+00
  13   13   13     Mg   12  --   9.82608990E+01  1.16285084E+01  3.21784951E+00  1.75845272E+00
  14   14   14     Mg   12  --   1.01652095E+02  1.16202789E+01  3.15697582E+00  1.75476739E+00
  15   15   15     S    16  --   1.35782488E+02  1.62193115E+01 -1.24049037E+00  6.22211358E+00
  16   16   16     S    16  --   1.47337533E+02  1.61331165E+01 -1.07442704E+00  6.26071693E+00
  17   17   17     Sb   51  --   2.15867826E+02  5.01214858E+01  3.00614142E+00  1.44530768E+01
  18   18   18     Sb   51  --   2.06342716E+02  4.88924068E+01  2.94272288E+00  1.44721242E+01
  19   19   19     Sb   51  --   1.92560039E+02  6.34037115E+01  1.65384856E+00  1.46033136E+01
  20   20   20     Sb   51  --   1.94112589E+02  4.91509351E+01  2.94130061E+00  1.44612300E+01
------------------------------------------------------------------------------------------------
  Sum                            2.09480923E+03  3.77278532E+02  1.39722056E-09  1.36000001E+02
```

critic2 took 13.7 s, reading the grids included, with 16 threads (AMD EPYC).

| Element | Valence | Mean N | Hirshfeld charge (e) | Bader charge (e) |
| --- | --- | --- | --- | --- |
| Mg | 2 | 1.746 | +0.254 | +1.681 |
| Sb | 15 | 14.497 | +0.503 | +1.725 |
| S | 6 | 6.241 | -0.241 | -1.145 |
| O | 6 | 6.311 | -0.311 | -1.446 |

The nominal charges are oxidation states that were assumed with the composition, and not calculated, so they need not be this structure's. Against them the mean Bader charges are Mg +1.68 for +2 (84%), Sb +1.73 for +3 (58%), S -1.15 for -2 (57%) and O -1.45 for -2 (72%).

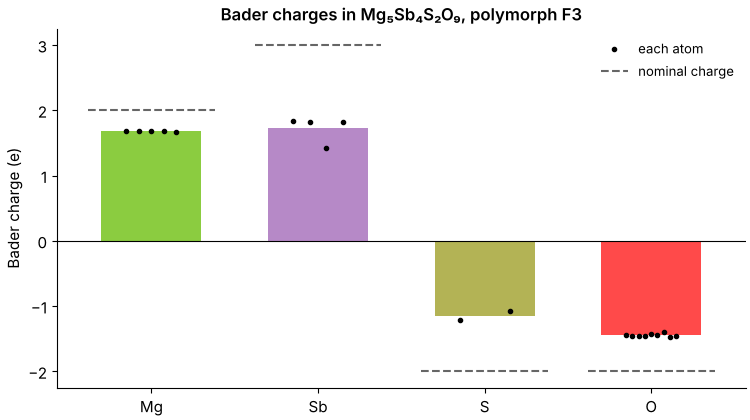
The Bader charge of each atom (dots) and each element's mean (bars), with the assumed nominal charges (dashed).

Neighbours are pairs with no third atom in the sphere that they span, and within 1.2 times either atom's nearest distance, with each distance scaled by the two covalent radii. A contact with under a fifth of the density of the densest one between the same elements is left out, as is one whose line dips twice. Along each pair's straight line the density of all electrons was interpolated, and its least value found. That lies close to the bond critical point of an unbent bond. It is low where closed shells touch, and higher where electrons are shared. Its place divides the distance into two radii.

| Pair | Distance (Å) | In the cell | Least density (e/Å³) | First radius (Å) | Second radius (Å) |
| --- | --- | --- | --- | --- | --- |
| Sb1–O5 | 1.947 | 1 | 0.907 | 0.99 | 0.95 |
| Sb2–O3 | 1.967 | 1 | 0.870 | 1.00 | 0.96 |
| Sb4–O1 | 1.968 | 1 | 0.867 | 1.00 | 0.96 |
| Sb1–O2 | 1.970 | 1 | 0.860 | 1.00 | 0.97 |
| Sb3–O6 | 1.973 | 1 | 0.858 | 1.01 | 0.97 |
| Sb2–O9 | 1.976 | 1 | 0.853 | 1.01 | 0.97 |
| Sb4–O4 | 1.980 | 1 | 0.848 | 1.01 | 0.97 |
| Sb2–O8 | 2.019 | 1 | 0.769 | 1.03 | 0.99 |
| Sb1–O7 | 2.105 | 1 | 0.639 | 1.05 | 1.05 |
| Sb4–O7 | 2.165 | 1 | 0.565 | 1.08 | 1.08 |
| Sb3–S2 | 2.458 | 1 | 0.562 | 1.18 | 1.28 |
| Sb3–S1 | 2.491 | 1 | 0.526 | 1.20 | 1.30 |
| Mg5–O9 | 1.945 | 1 | 0.386 | 0.86 | 1.09 |
| Mg4–O3 | 1.947 | 1 | 0.379 | 0.86 | 1.09 |
| Mg5–O3 | 1.965 | 1 | 0.364 | 0.86 | 1.10 |
| Mg3–O5 | 1.977 | 1 | 0.349 | 0.87 | 1.11 |
| Mg5–O6 | 1.982 | 1 | 0.355 | 0.85 | 1.13 |
| Mg4–O8 | 1.995 | 1 | 0.338 | 0.86 | 1.14 |
| Mg1–O4 | 2.001 | 1 | 0.329 | 0.86 | 1.14 |
| Mg3–O4 | 2.010 | 1 | 0.318 | 0.86 | 1.15 |
| Mg1–O1 | 2.029 | 1 | 0.302 | 0.87 | 1.16 |
| Mg2–O6 | 2.030 | 1 | 0.297 | 0.87 | 1.16 |
| Mg1–O6 | 2.037 | 1 | 0.306 | 0.88 | 1.16 |
| Mg2–O1 | 2.046 | 1 | 0.287 | 0.88 | 1.17 |
| Mg2–O9 | 2.047 | 1 | 0.287 | 0.88 | 1.17 |
| Mg2–O2 | 2.051 | 1 | 0.288 | 0.88 | 1.17 |
| Mg2–O5 | 2.062 | 1 | 0.277 | 0.89 | 1.18 |
| Mg1–O2 | 2.103 | 1 | 0.252 | 0.90 | 1.20 |
| Mg3–O7 | 2.118 | 1 | 0.240 | 0.91 | 1.21 |
| Mg1–O8 | 2.132 | 1 | 0.233 | 0.92 | 1.22 |
| Mg3–O8 | 2.150 | 1 | 0.237 | 0.92 | 1.23 |
| Mg4–O1 | 2.154 | 1 | 0.235 | 0.93 | 1.23 |
| Mg3–O9 | 2.178 | 1 | 0.221 | 0.91 | 1.26 |
| Mg4–O4 | 2.188 | 1 | 0.217 | 0.92 | 1.27 |
| Mg5–O2 | 2.193 | 1 | 0.207 | 0.94 | 1.25 |
| Mg3–O3 | 2.343 | 1 | 0.148 | 0.98 | 1.36 |
| Mg4–O7 | 2.357 | 1 | 0.138 | 0.99 | 1.37 |
| Mg4–S1 | 2.571 | 1 | 0.170 | 0.98 | 1.59 |
| Mg5–S2 | 2.683 | 1 | 0.141 | 1.02 | 1.66 |
| Mg1–S1 | 2.957 | 1 | 0.083 | 1.09 | 1.86 |
| Mg3–Sb2 | 2.838 | 1 | 0.126 | 1.08 | 1.76 |
| Mg4–Sb4 | 2.861 | 1 | 0.124 | 1.06 | 1.80 |

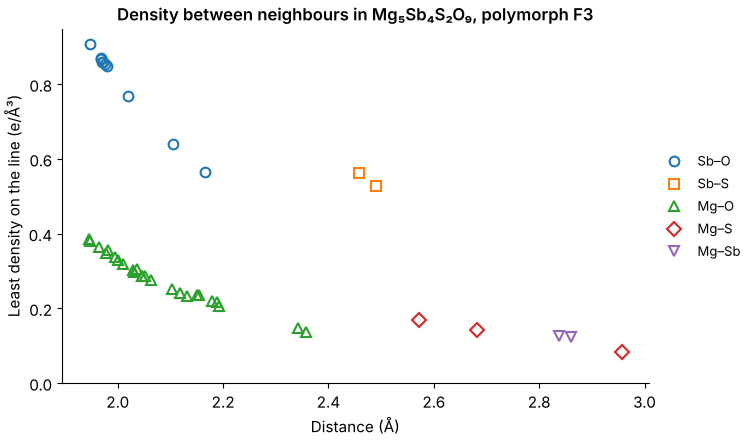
The least electron density on the straight line between each pair of neighbours, against their distance.

This is the density in e/Å³ along the densest contact of each pair of elements, against the share of the way from the first atom to the second.

| Share | Sb–O, 1.95 Å | Sb–S, 2.46 Å | Mg–O, 1.94 Å | Mg–S, 2.57 Å | Mg–Sb, 2.84 Å |
| --- | --- | --- | --- | --- | --- |
| 0.15 | 38.5 | 27.5 | 19.3 | 8.58 | 5.97 |
| 0.20 | 25.2 | 13.4 | 8.34 | 2.66 | 1.63 |
| 0.25 | 13.9 | 5.17 | 3.45 | 0.845 | 0.482 |
| 0.30 | 6.56 | 2.07 | 1.45 | 0.319 | 0.193 |
| 0.35 | 3.08 | 1.02 | 0.684 | 0.183 | 0.13 |
| 0.40 | 1.62 | 0.68 | 0.426 | 0.174 | 0.128 |
| 0.45 | 1.06 | 0.573 | 0.39 | 0.213 | 0.145 |
| 0.50 | 0.91 | 0.569 | 0.473 | 0.285 | 0.173 |
| 0.55 | 0.958 | 0.627 | 0.654 | 0.392 | 0.217 |
| 0.60 | 1.18 | 0.741 | 0.961 | 0.549 | 0.295 |
| 0.65 | 1.59 | 0.901 | 1.46 | 0.76 | 0.465 |
| 0.70 | 2.23 | 1.09 | 2.21 | 1.01 | 0.932 |
| 0.75 | 3.21 | 1.3 | 3.36 | 1.28 | 2.45 |
| 0.80 | 4.55 | 1.91 | 4.95 | 1.74 | 7.48 |
| 0.85 | 6.25 | 6.5 | 6.95 | 5.19 | 20.6 |

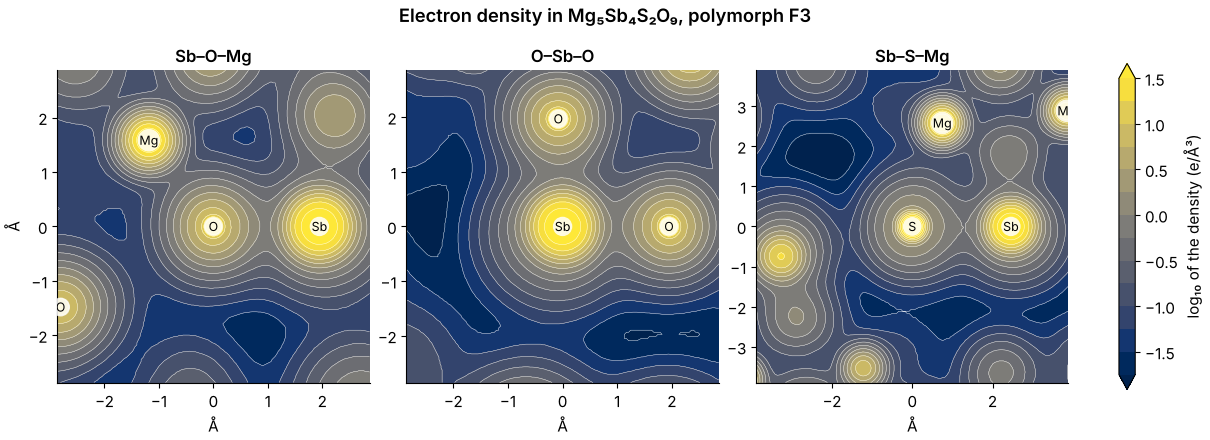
The density of all electrons in planes through Sb–O–Mg, O–Sb–O and Sb–S–Mg, with contours a quarter of a decade apart. Atoms within 0.35 Å of a plane are labelled.

The electron localisation function, ELF, is near 1 where electrons pair, 0.5 in a uniform gas, and near 0 between closed shells. It was found from the smooth valence orbitals on a grid of 32×48×50 points, so it is only qualitative near a nucleus, and means nothing inside the cores. These are its values along the same lines.

| Share | Sb–O | Sb–S | Mg–O | Mg–S | Mg–Sb |
| --- | --- | --- | --- | --- | --- |
| 0.25 | 0.04 | 0.15 | 0.09 | 0.15 | 0.02 |
| 0.30 | 0.10 | 0.28 | 0.21 | 0.36 | 0.04 |
| 0.35 | 0.20 | 0.37 | 0.40 | 0.57 | 0.06 |
| 0.40 | 0.28 | 0.40 | 0.57 | 0.71 | 0.07 |
| 0.45 | 0.33 | 0.47 | 0.69 | 0.79 | 0.09 |
| 0.50 | 0.39 | 0.61 | 0.76 | 0.83 | 0.10 |
| 0.55 | 0.52 | 0.73 | 0.82 | 0.86 | 0.12 |
| 0.60 | 0.66 | 0.80 | 0.85 | 0.88 | 0.14 |
| 0.65 | 0.77 | 0.81 | 0.87 | 0.89 | 0.20 |
| 0.70 | 0.80 | 0.80 | 0.87 | 0.88 | 0.25 |
| 0.75 | 0.78 | 0.72 | 0.85 | 0.84 | 0.20 |

| Pair | Mean ELF where the density is least |
| --- | --- |
| Sb–O | 0.38 |
| Sb–S | 0.55 |
| Mg–O | 0.56 |
| Mg–S | 0.46 |
| Mg–Sb | 0.07 |

Only the outer shell of Mg counts in this ELF, which raises it beside that element even where a bond is ionic. A high value there doesn't show covalent bonding.

Its maxima above 0.6 that lie over 0.45 Å from every nucleus mark bonding pairs, lone pairs, or the closed outer shell of an anion or a cation. One this close to a heavy atom can lie inside its core. In a void with almost no density the function is unreliable. Those over 0.5 Å beyond the nearest atom's covalent radius aren't listed. This is the highest beside each site.

| Nearest site | ELF | Fractional position | Distance (Å) | Next nearest | Its distance (Å) |
| --- | --- | --- | --- | --- | --- |
| S2 | 0.90 | 0.406 0.917 0.060 | 0.87 | O1 | 2.84 |
| S1 | 0.90 | 0.969 0.688 0.820 | 0.86 | Sb3 | 2.45 |
| Sb2 | 0.90 | 0.688 0.188 0.960 | 1.45 | O8 | 2.94 |
| Sb1 | 0.88 | 0.062 0.271 0.020 | 1.45 | S2 | 2.86 |
| O1 | 0.87 | 0.625 0.771 0.360 | 0.64 | Mg1 | 1.49 |
| O7 | 0.87 | 0.781 0.417 0.300 | 0.68 | Mg3 | 1.54 |
| O6 | 0.87 | 0.406 0.917 0.640 | 0.66 | Mg5 | 1.32 |
| O3 | 0.87 | 0.281 0.188 0.640 | 0.62 | Mg5 | 1.37 |
| O9 | 0.87 | 0.906 0.125 0.620 | 0.60 | Mg5 | 1.40 |
| O2 | 0.87 | 0.000 0.979 0.400 | 0.63 | Mg2 | 1.46 |
| O4 | 0.87 | 0.281 0.667 0.360 | 0.64 | Mg1 | 1.42 |
| O8 | 0.87 | 0.562 0.542 0.600 | 0.60 | Mg1 | 1.60 |
| O5 | 0.86 | 0.500 0.250 0.340 | 0.62 | Mg3 | 1.36 |
| Sb3 | 0.86 | 0.688 0.479 0.980 | 1.44 | O7 | 2.74 |
| Sb4 | 0.77 | 0.844 0.812 0.020 | 1.33 | S2 | 2.72 |

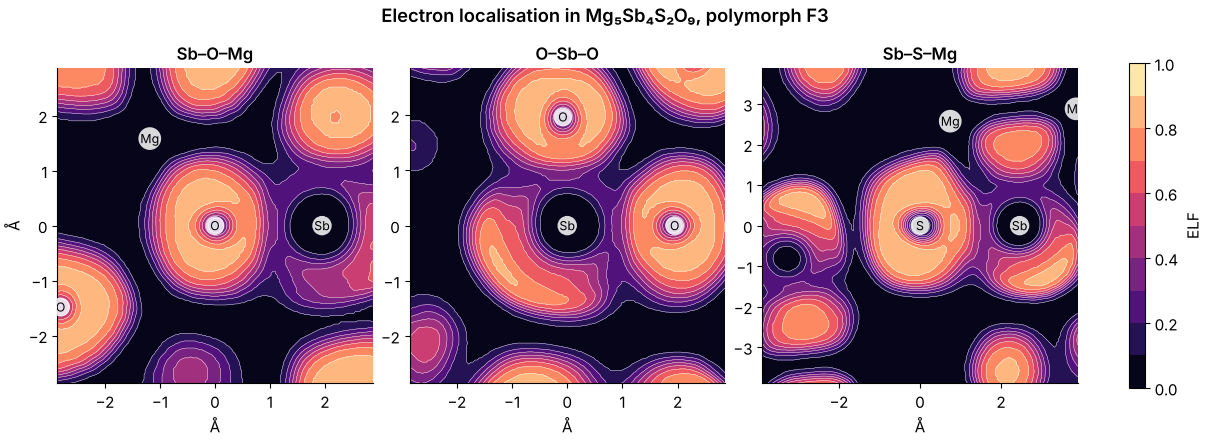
The electron localisation function of the valence electrons in planes through Sb–O–Mg, O–Sb–O and Sb–S–Mg. Atoms within 0.35 Å of a plane are labelled, and values inside their cores mean nothing. Any specks or ragged edges where the density is low are numerical noise.

VASP averages an electron's electrostatic energy in the smooth density over a small sphere round each nucleus. Between atoms of one element, a lower energy tends to bind the core electrons more tightly. It isn't a core level, which also feels exchange and correlation, and the true shape of the atom's own shells inside its sphere. So calculated core levels can split by more or less. These are VASP's values in eV, with the atoms in order of atomic number.

```
 average (electrostatic) potential at core
       1-119.7851       2-119.8143       3-119.4952       4-119.7047       5-119.5109
       6-119.6526       7-120.2491       8-119.4424       9-119.4598      10 -39.0524
      11 -38.9279      12 -39.0685      13 -39.1544      14 -38.9607      15-139.4196
      16-139.4807      17 -88.6100      18 -88.4458      19 -88.5518      20 -88.7145
```

| Site | Energy at the core (eV) | Below the element's mean (eV) | Madelung potential of the Bader charges (V) | Of the nominal charges (V) |
| --- | --- | --- | --- | --- |
| Mg1 | -39.052 | +0.02 | -21.49 | -29.12 |
| Mg2 | -38.928 | -0.10 | -21.98 | -30.15 |
| Mg3 | -39.069 | +0.04 | -21.45 | -28.51 |
| Mg4 | -39.154 | +0.12 | -20.76 | -27.94 |
| Mg5 | -38.961 | -0.07 | -20.66 | -27.90 |
| Sb1 | -88.610 | +0.03 | -18.17 | -28.05 |
| Sb2 | -88.446 | -0.13 | -17.80 | -27.81 |
| Sb3 | -88.552 | -0.03 | -12.72 | -23.80 |
| Sb4 | -88.715 | +0.13 | -17.69 | -27.49 |
| S1 | -139.420 | -0.03 | +10.48 | +17.77 |
| S2 | -139.481 | +0.03 | +10.09 | +19.03 |
| O1 | -119.785 | +0.11 | +15.53 | +19.61 |
| O2 | -119.814 | +0.13 | +15.30 | +19.02 |
| O3 | -119.495 | -0.18 | +16.01 | +20.30 |
| O4 | -119.705 | +0.03 | +15.97 | +20.46 |
| O5 | -119.511 | -0.17 | +15.29 | +20.65 |
| O6 | -119.653 | -0.03 | +15.51 | +20.49 |
| O7 | -120.249 | +0.57 | +15.02 | +21.70 |
| O8 | -119.442 | -0.24 | +15.89 | +20.72 |
| O9 | -119.460 | -0.22 | +15.70 | +19.60 |

The Madelung potentials are Ewald sums over point charges at the other nuclei. A higher one binds electrons more tightly, but it leaves out the atom's own charge and the shapes of its neighbours, so it need not follow small shifts. Their energy, E = ½ Σ qV, is -13.03 eV per atom with the Bader charges and -26.18 with the nominal ones.

## Thermal expansion and heat capacity of polymorph F3

The phonons here are calculated in the learned interatomic potential that was used for the structure search.

A harmonic crystal doesn't expand. A real one does because its frequencies change with strain, so that straining it can lower the phonons' free energy at the cost of some elastic energy. Two routes are taken. The first expands to first order about the static structure, which gives every direction. The second finds the least of the free energy over several volumes, which also gives the bulk modulus against temperature, but it keeps the static shape of the cell at each volume. Neither includes the change of frequency that the phonons' own amplitudes bring.

Polymorph F3 is an ensemble of orderings. The values are for ordering F3-1 (P1, 20 atoms) and ordering F3-2 (P1, 20 atoms), which stand for 93% and 7% of its weight at 300 K, each for itself and for any uncalculated orderings that are assigned to it. Its values are their averages with those weights, scaled to add up to one, at every temperature, and a spread is their weighted standard deviation. Each is a periodic ordering, so disorder within a crystal isn't included.

### Ordering F3-1

The ordering (P1, 20 atoms) was taken from DFT and relaxed again in the learned potential, since phonons need a structure at rest in the forces that are used. Its volume went from 15.521 to 15.563 Å³ per atom, a change of 0.3%, and the furthest that an atom moved within the cell was 0.041 Å. The conventional cell is then a = 5.300, b = 7.942 and c = 8.209 Å, with α = 71.2°, β = 89.0° and γ = 72.8°.

The force constants come from moving each of the 20 atoms of the primitive cell by ±0.02 Å along three axes, in a supercell of 2640 atoms. On a mesh of 12×8×8 wave vectors, which avoids Γ, the frequencies reach 23.19 THz and average 9.98 THz. The lowest is 0.21 THz, so none is imaginary.

The mesh's modes are spread as follows, per atom of the crystal. Each mode is divided among the elements by their shares of its kinetic energy.

| Frequency (THz) | All | O | Mg | S | Sb |
| --- | --- | --- | --- | --- | --- |
| 0.00 to 0.77 | 0.0055 | 0.0009 | 0.0008 | 0.0004 | 0.0033 |
| 0.77 to 1.55 | 0.0527 | 0.0072 | 0.0065 | 0.0057 | 0.0333 |
| 1.55 to 2.32 | 0.1444 | 0.0133 | 0.0140 | 0.0274 | 0.0896 |
| 2.32 to 3.09 | 0.1682 | 0.0158 | 0.0137 | 0.0278 | 0.1108 |
| 3.09 to 3.87 | 0.1780 | 0.0194 | 0.0151 | 0.0295 | 0.1140 |
| 3.87 to 4.64 | 0.1525 | 0.0186 | 0.0137 | 0.0347 | 0.0855 |
| 4.64 to 5.41 | 0.1040 | 0.0170 | 0.0225 | 0.0293 | 0.0352 |
| 5.41 to 6.19 | 0.1323 | 0.0396 | 0.0576 | 0.0195 | 0.0156 |
| 6.19 to 6.96 | 0.1392 | 0.0520 | 0.0576 | 0.0167 | 0.0128 |
| 6.96 to 7.73 | 0.1672 | 0.0798 | 0.0622 | 0.0143 | 0.0109 |
| 7.73 to 8.51 | 0.1393 | 0.0599 | 0.0621 | 0.0081 | 0.0092 |
| 8.51 to 9.28 | 0.1293 | 0.0411 | 0.0593 | 0.0192 | 0.0096 |
| 9.28 to 10.05 | 0.1352 | 0.0411 | 0.0552 | 0.0288 | 0.0101 |
| 10.05 to 10.83 | 0.1395 | 0.0593 | 0.0490 | 0.0221 | 0.0090 |
| 10.83 to 11.60 | 0.1255 | 0.0636 | 0.0454 | 0.0080 | 0.0085 |
| 11.60 to 12.37 | 0.1168 | 0.0656 | 0.0428 | 0.0029 | 0.0055 |
| 12.37 to 13.14 | 0.1026 | 0.0587 | 0.0376 | 0.0014 | 0.0049 |
| 13.14 to 13.92 | 0.1255 | 0.0837 | 0.0361 | 0.0012 | 0.0044 |
| 13.92 to 14.69 | 0.0862 | 0.0660 | 0.0164 | 0.0007 | 0.0031 |
| 14.69 to 15.46 | 0.0922 | 0.0681 | 0.0214 | 0.0007 | 0.0019 |
| 15.46 to 16.24 | 0.0639 | 0.0435 | 0.0192 | 0.0004 | 0.0009 |
| 16.24 to 17.01 | 0.0500 | 0.0322 | 0.0165 | 0.0002 | 0.0012 |
| 17.01 to 17.78 | 0.0375 | 0.0290 | 0.0075 | 0.0002 | 0.0009 |
| 17.78 to 18.56 | 0.0130 | 0.0101 | 0.0026 | 0.0001 | 0.0002 |
| 18.56 to 19.33 | 0.1013 | 0.0917 | 0.0045 | 0.0003 | 0.0048 |
| 19.33 to 20.10 | 0.0599 | 0.0539 | 0.0026 | 0.0002 | 0.0032 |
| 20.10 to 20.88 | 0.0706 | 0.0647 | 0.0021 | 0.0001 | 0.0036 |
| 20.88 to 21.65 | 0.0604 | 0.0557 | 0.0016 | 0.0001 | 0.0030 |
| 21.65 to 22.42 | 0.0953 | 0.0875 | 0.0035 | 0.0001 | 0.0042 |
| 22.42 to 23.20 | 0.0120 | 0.0108 | 0.0006 | 0.0000 | 0.0005 |

#### Heat capacity and entropy

With x = hν/kT, a mode adds k·x²eˣ/(eˣ − 1)² to the heat capacity, k[x/(eˣ − 1) − ln(1 − e⁻ˣ)] to the entropy, and hν/2 + kT ln(1 − e⁻ˣ) to the free energy. These are averaged over the mesh, and given per atom. The mean square frequency is 133.93 THz², which corresponds to a Debye temperature of (h/k)·√(5⟨ν²⟩/3) = 717 K.

| T (K) | Free energy (meV) | Energy (meV) | Entropy (k) | Cv (k) | Cv (J/(g K)) |
| --- | --- | --- | --- | --- | --- |
| 0 | 61.90 | 61.90 | 0.0000 | 0.0000 | 0.0000 |
| 30 | 61.84 | 62.05 | 0.0785 | 0.1885 | 0.0384 |
| 40 | 61.75 | 62.26 | 0.1498 | 0.3140 | 0.0639 |
| 50 | 61.58 | 62.59 | 0.2336 | 0.4411 | 0.0898 |
| 75 | 60.83 | 63.88 | 0.4717 | 0.7521 | 0.1531 |
| 100 | 59.54 | 65.82 | 0.7286 | 1.0446 | 0.2127 |
| 125 | 57.69 | 68.36 | 0.9908 | 1.3094 | 0.2666 |
| 150 | 55.27 | 71.43 | 1.2505 | 1.5418 | 0.3139 |
| 200 | 48.80 | 78.92 | 1.7477 | 1.9119 | 0.3893 |
| 250 | 40.27 | 87.76 | 2.2044 | 2.1764 | 0.4432 |
| 300 | 29.86 | 97.56 | 2.6188 | 2.3641 | 0.4814 |
| 350 | 17.76 | 108.06 | 2.9939 | 2.4988 | 0.5088 |
| 400 | 4.11 | 119.04 | 3.3343 | 2.5971 | 0.5288 |
| 450 | −10.93 | 130.40 | 3.6446 | 2.6704 | 0.5437 |
| 500 | −27.26 | 142.03 | 3.9290 | 2.7260 | 0.5551 |
| 600 | −63.34 | 165.88 | 4.4334 | 2.8030 | 0.5707 |
| 700 | −103.47 | 190.26 | 4.8694 | 2.8521 | 0.5807 |
| 800 | −147.11 | 214.99 | 5.2525 | 2.8852 | 0.5875 |
| 900 | −193.87 | 239.96 | 5.5938 | 2.9084 | 0.5922 |
| 1000 | −243.42 | 265.10 | 5.9011 | 2.9252 | 0.5956 |

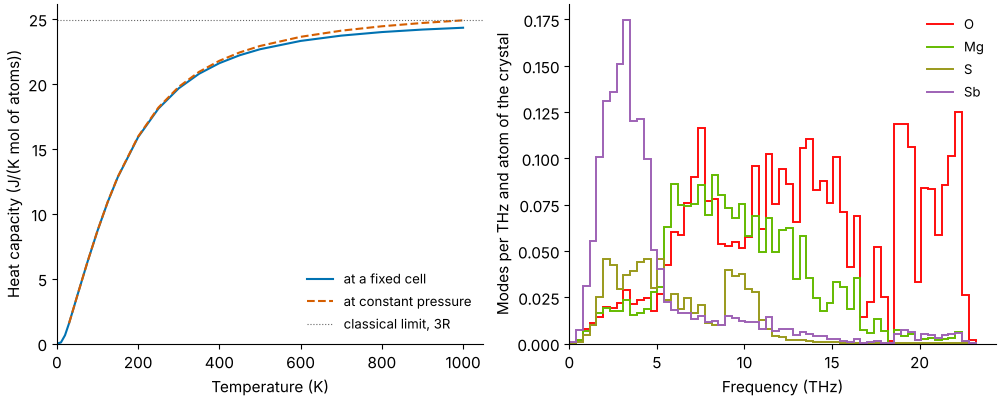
The lattice's heat capacity in ordering F3-1 (left), and the density of the phonons from which it comes, divided among the elements by their shares of each mode's kinetic energy (right).

#### Stiffness

The cell was strained by ±0.6% in each of the six Voigt directions, with shears as engineering strains, and its atoms were relaxed each time. x, y and z are the Cartesian axes in which the conventional cell's unit vectors are a = (1.000, 0.000, 0.000), b = (0.297, 0.955, −0.001), c = (0.018, 0.332, 0.943). Stresses are in GPa, and positive in tension.

| Strain | xx | yy | zz | yz | xz | xy | Energy (meV/atom) | Largest shift (Å) |
| --- | --- | --- | --- | --- | --- | --- | --- | --- |
| +xx | 0.826 | 0.235 | 0.094 | −0.008 | 0.043 | 0.016 | 0.243 | 0.009 |
| −xx | −0.850 | −0.247 | −0.102 | 0.009 | −0.047 | −0.018 | 0.246 | 0.008 |
| +yy | 0.239 | 0.803 | 0.087 | 0.029 | −0.020 | 0.008 | 0.236 | 0.011 |
| −yy | −0.243 | −0.837 | −0.089 | −0.032 | 0.022 | −0.007 | 0.242 | 0.011 |
| +zz | 0.094 | 0.084 | 0.213 | −0.003 | −0.009 | −0.008 | 0.064 | 0.015 |
| −zz | −0.103 | −0.092 | −0.232 | 0.004 | 0.011 | 0.008 | 0.066 | 0.015 |
| +yz | −0.009 | 0.029 | −0.005 | 0.085 | 0.019 | −0.023 | 0.025 | 0.015 |
| −yz | 0.008 | −0.031 | 0.001 | −0.089 | −0.018 | 0.023 | 0.026 | 0.014 |
| +xz | 0.047 | −0.021 | −0.011 | 0.020 | 0.127 | 0.005 | 0.037 | 0.012 |
| −xz | −0.048 | 0.020 | 0.006 | −0.019 | −0.128 | −0.006 | 0.037 | 0.012 |
| +xy | 0.014 | 0.008 | −0.009 | −0.024 | 0.004 | 0.269 | 0.078 | 0.007 |
| −xy | −0.018 | −0.007 | 0.008 | 0.023 | −0.004 | −0.269 | 0.078 | 0.007 |

Each column of the stiffness is the difference between two such stresses over 0.012. So C₁₁ = (0.826 − (−0.850))/0.012 = 139.6 GPa. Making the matrix symmetric and giving it the relaxed structure's symmetry changes no entry by more than 0.2 GPa.

| C (GPa) | xx | yy | zz | yz | xz | xy |
| --- | --- | --- | --- | --- | --- | --- |
| xx | 139.6 | 40.2 | 16.4 | −1.4 | 7.7 | 2.8 |
| yy | 40.2 | 136.7 | 14.7 | 5.0 | −3.4 | 1.2 |
| zz | 16.4 | 14.7 | 37.1 | −0.5 | −1.5 | −1.4 |
| yz | −1.4 | 5.0 | −0.5 | 14.5 | 3.2 | −3.9 |
| xz | 7.7 | −3.4 | −1.5 | 3.2 | 21.3 | 0.8 |
| xy | 2.8 | 1.2 | −1.4 | −3.9 | 0.8 | 44.8 |

Its least eigenvalue is 12.1 GPa, so it resists every strain. Its inverse is the compliance S, and one over the sum of S's upper left nine entries is the static bulk modulus under even pressure, 32.2 GPa.

#### Grüneisen parameters

The force constants were calculated again in each of the twelve strained cells. A mode with eigenvector e and angular frequency ω then has γᵢ = −⟨e|∂D/∂εᵢ|e⟩/(2ω²) = −∂ln ω/∂εᵢ, where D is the dynamical matrix, and its volume parameter is the mean of γ along x, y and z. The optical modes at Γ are these. Modes within 0.005 THz share their mean. No separate long-range electric term is added to the phonons, so the splitting of longitudinal from transverse optical modes is missing at Γ and rough near it.

| Mode | THz | Mostly | γ xx | γ yy | γ zz | γ volume |
| --- | --- | --- | --- | --- | --- | --- |
| 4 | 1.99 | Sb 65% | 0.97 | 0.26 | 1.11 | 0.78 |
| 5 | 2.28 | Sb 56% | −0.67 | 1.19 | −1.08 | −0.19 |
| 6 | 2.42 | Sb 62% | 0.13 | 1.64 | 0.44 | 0.74 |
| 7 | 2.87 | Sb 81% | 0.59 | 1.01 | 0.22 | 0.61 |
| 8 | 3.03 | Sb 73% | 1.41 | 1.47 | 0.58 | 1.15 |
| 9 | 3.30 | Sb 50% | 1.53 | 0.85 | 1.34 | 1.24 |
| 10 | 3.41 | Sb 61% | 0.88 | 0.19 | 0.43 | 0.50 |
| 11 | 3.67 | Sb 60% | 0.54 | 0.11 | −0.30 | 0.12 |
| 12 | 4.02 | S 49% | 1.06 | 1.50 | 0.88 | 1.14 |
| 13 | 4.43 | Sb 73% | 0.39 | 0.54 | 0.75 | 0.56 |
| 14 | 4.54 | Sb 51% | 0.83 | 0.57 | 0.48 | 0.62 |
| 15 | 4.81 | Sb 54% | 1.13 | 0.62 | 0.54 | 0.76 |
| 16 | 5.16 | Sb 46% | 1.42 | 0.31 | 0.37 | 0.70 |
| 17 | 5.37 | Mg 42% | −0.06 | 0.34 | 0.29 | 0.19 |
| 18 | 5.94 | Mg 48% | 0.06 | 0.25 | 1.28 | 0.53 |
| 19 | 6.09 | O 33% | 1.11 | 0.57 | 0.80 | 0.82 |
| 20 | 6.45 | Mg 43% | 0.72 | 0.29 | 0.28 | 0.43 |
| 21 | 6.84 | Mg 58% | 0.18 | 1.64 | 0.63 | 0.81 |
| 22 | 6.96 | O 55% | 1.46 | 0.51 | 0.80 | 0.93 |
| 23 | 7.36 | O 48% | 0.53 | 0.14 | 0.28 | 0.32 |
| 24 | 7.55 | Mg 48% | 0.41 | 1.23 | 0.28 | 0.64 |
| 25 | 7.63 | O 48% | 0.74 | 0.55 | 0.47 | 0.59 |
| 26 | 7.91 | Mg 52% | 1.68 | 0.80 | 0.58 | 1.02 |
| 27 | 8.14 | O 44% | 0.70 | 0.51 | 0.45 | 0.55 |
| 28 | 8.36 | O 47% | 1.33 | 0.40 | 0.47 | 0.73 |
| 29 | 8.56 | Mg 45% | 0.89 | 1.55 | 0.29 | 0.91 |
| 30 | 8.97 | S 56% | 0.61 | 0.06 | 0.41 | 0.36 |
| 31 | 9.31 | Mg 45% | 0.44 | 0.49 | −0.04 | 0.30 |
| 32 | 9.70 | Mg 57% | 0.77 | 0.84 | 0.36 | 0.66 |
| 33 | 9.76 | S 48% | −0.12 | 0.03 | −0.36 | −0.15 |
| 34 | 10.13 | O 58% | 0.68 | 1.68 | 0.05 | 0.80 |
| 35 | 10.49 | Mg 55% | 0.93 | 1.21 | 0.17 | 0.77 |
| 36 | 10.91 | Mg 51% | 1.14 | 1.96 | 0.06 | 1.05 |
| 37 | 11.21 | O 65% | 1.18 | 1.35 | 0.21 | 0.91 |
| 38 | 11.39 | O 52% | 0.57 | 0.70 | −0.14 | 0.38 |
| 39 | 11.79 | O 64% | 0.51 | 0.92 | −0.14 | 0.43 |
| 40 | 11.95 | Mg 60% | 1.51 | 1.11 | 0.14 | 0.92 |
| 41 | 12.27 | O 82% | 1.73 | 1.47 | 0.12 | 1.11 |
| 42 | 12.68 | Mg 71% | 1.77 | 1.53 | 0.36 | 1.22 |
| 43 | 12.96 | O 63% | 1.01 | 0.95 | 0.20 | 0.72 |
| 44 | 13.16 | O 67% | 1.31 | 1.18 | −0.09 | 0.80 |
| 45 | 13.72 | O 80% | 1.00 | 0.76 | −0.11 | 0.55 |
| 46 | 13.90 | O 65% | 0.86 | 1.21 | −0.01 | 0.68 |
| 47 | 14.39 | O 85% | 0.89 | 0.89 | 0.14 | 0.64 |
| 48 | 14.55 | O 77% | 0.91 | 1.35 | −0.03 | 0.74 |
| 49 | 15.06 | O 80% | 1.09 | 1.31 | 0.12 | 0.84 |
| 50 | 15.72 | O 68% | 1.25 | 1.26 | 0.26 | 0.92 |
| 51 | 16.40 | O 62% | 1.72 | 1.47 | −0.01 | 1.06 |
| 52 | 17.79 | O 75% | 1.40 | 1.22 | 0.13 | 0.92 |
| 53 | 18.69 | O 91% | 0.85 | 0.57 | −0.02 | 0.47 |
| 54 | 18.82 | O 91% | 0.79 | 0.64 | −0.05 | 0.46 |
| 55 | 19.22 | O 91% | 0.76 | 0.58 | 0.21 | 0.52 |
| 56 | 19.81 | O 91% | 0.56 | 0.78 | 0.20 | 0.51 |
| 57 | 20.36 | O 94% | 0.64 | 0.59 | 0.24 | 0.49 |
| 58 | 21.06 | O 92% | 0.57 | 0.31 | −0.18 | 0.23 |
| 59 | 21.74 | O 94% | 0.68 | 0.77 | 0.08 | 0.51 |
| 60 | 22.39 | O 92% | 0.65 | 0.71 | 0.10 | 0.49 |

Over the whole mesh, with the branches numbered by frequency at each wave vector:

| Branch | Range (THz) | Mean γ | Its standard deviation | Heat capacity at 300 K (k) | Mostly |
| --- | --- | --- | --- | --- | --- |
| 1 | 0.21 to 1.76 | 1.10 | 0.67 | 0.996 | Sb 63% |
| 2 | 0.32 to 2.00 | 0.82 | 0.70 | 0.994 | Sb 63% |
| 3 | 0.55 to 2.21 | 0.51 | 0.86 | 0.992 | Sb 59% |
| 4 | 1.80 to 2.45 | 0.45 | 0.45 | 0.990 | Sb 63% |
| 5 | 2.15 to 2.67 | 0.39 | 0.38 | 0.988 | Sb 65% |
| 6 | 2.37 to 2.84 | 0.58 | 0.32 | 0.986 | Sb 66% |
| 7 | 2.69 to 3.11 | 0.63 | 0.25 | 0.983 | Sb 69% |
| 8 | 2.95 to 3.27 | 0.83 | 0.18 | 0.980 | Sb 67% |
| 9 | 3.10 to 3.51 | 0.76 | 0.24 | 0.977 | Sb 69% |
| 10 | 3.37 to 3.67 | 0.56 | 0.23 | 0.974 | Sb 62% |
| 11 | 3.55 to 3.92 | 0.61 | 0.27 | 0.971 | Sb 59% |
| 12 | 3.83 to 4.28 | 0.83 | 0.23 | 0.966 | Sb 56% |
| 13 | 4.01 to 4.47 | 0.75 | 0.18 | 0.962 | Sb 65% |
| 14 | 4.33 to 4.61 | 0.92 | 0.23 | 0.958 | Sb 48% |
| 15 | 4.61 to 4.88 | 0.69 | 0.12 | 0.953 | Sb 40% |
| 16 | 5.07 to 5.44 | 0.79 | 0.15 | 0.944 | S 33% |
| 17 | 5.26 to 5.77 | 0.53 | 0.14 | 0.938 | Mg 38% |
| 18 | 5.69 to 6.05 | 0.51 | 0.12 | 0.930 | Mg 50% |
| 19 | 6.00 to 6.33 | 0.63 | 0.20 | 0.923 | Mg 42% |
| 20 | 6.27 to 6.60 | 0.68 | 0.14 | 0.916 | Mg 45% |
| 21 | 6.52 to 6.91 | 0.73 | 0.14 | 0.910 | Mg 40% |
| 22 | 6.71 to 7.14 | 0.65 | 0.12 | 0.903 | O 44% |
| 23 | 7.01 to 7.39 | 0.75 | 0.19 | 0.897 | O 46% |
| 24 | 7.23 to 7.64 | 0.59 | 0.14 | 0.889 | O 47% |
| 25 | 7.48 to 7.83 | 0.58 | 0.15 | 0.884 | O 52% |
| 26 | 7.81 to 8.10 | 0.65 | 0.15 | 0.876 | O 45% |
| 27 | 8.00 to 8.43 | 0.74 | 0.12 | 0.869 | Mg 45% |
| 28 | 8.27 to 8.72 | 0.71 | 0.12 | 0.860 | Mg 51% |
| 29 | 8.59 to 8.99 | 0.69 | 0.18 | 0.850 | Mg 52% |
| 30 | 8.92 to 9.32 | 0.44 | 0.17 | 0.841 | Mg 39% |
| 31 | 9.07 to 9.65 | 0.45 | 0.20 | 0.833 | Mg 37% |
| 32 | 9.45 to 9.89 | 0.55 | 0.19 | 0.823 | Mg 44% |
| 33 | 9.68 to 10.15 | 0.53 | 0.19 | 0.814 | Mg 42% |
| 34 | 10.06 to 10.43 | 0.60 | 0.16 | 0.804 | Mg 37% |
| 35 | 10.36 to 10.74 | 0.72 | 0.10 | 0.794 | O 47% |
| 36 | 10.60 to 11.01 | 0.70 | 0.14 | 0.786 | O 45% |
| 37 | 10.79 to 11.40 | 0.69 | 0.12 | 0.774 | O 52% |
| 38 | 11.06 to 11.66 | 0.73 | 0.10 | 0.763 | O 50% |
| 39 | 11.35 to 12.18 | 0.84 | 0.12 | 0.752 | O 53% |
| 40 | 11.79 to 12.46 | 0.95 | 0.13 | 0.740 | O 58% |
| 41 | 12.15 to 12.66 | 0.86 | 0.13 | 0.730 | O 56% |
| 42 | 12.45 to 12.95 | 0.91 | 0.10 | 0.718 | O 55% |
| 43 | 12.84 to 13.38 | 0.73 | 0.09 | 0.702 | O 63% |
| 44 | 13.07 to 13.65 | 0.73 | 0.09 | 0.693 | O 60% |
| 45 | 13.47 to 13.88 | 0.66 | 0.08 | 0.679 | O 73% |
| 46 | 13.85 to 14.31 | 0.70 | 0.05 | 0.667 | O 73% |
| 47 | 14.25 to 14.78 | 0.75 | 0.08 | 0.649 | O 80% |
| 48 | 14.56 to 15.28 | 0.79 | 0.10 | 0.633 | O 72% |
| 49 | 15.11 to 15.66 | 0.83 | 0.06 | 0.617 | O 74% |
| 50 | 15.63 to 16.20 | 0.90 | 0.04 | 0.601 | O 67% |
| 51 | 16.37 to 16.86 | 0.99 | 0.03 | 0.576 | O 64% |
| 52 | 17.31 to 18.16 | 0.87 | 0.03 | 0.537 | O 77% |
| 53 | 18.54 to 18.86 | 0.59 | 0.07 | 0.499 | O 90% |
| 54 | 18.82 to 19.38 | 0.49 | 0.05 | 0.482 | O 91% |
| 55 | 19.24 to 19.89 | 0.47 | 0.04 | 0.472 | O 90% |
| 56 | 19.83 to 20.56 | 0.44 | 0.03 | 0.445 | O 91% |
| 57 | 20.37 to 21.06 | 0.42 | 0.04 | 0.427 | O 92% |
| 58 | 21.08 to 21.77 | 0.34 | 0.08 | 0.406 | O 92% |
| 59 | 21.79 to 22.45 | 0.42 | 0.07 | 0.389 | O 92% |
| 60 | 22.21 to 23.19 | 0.50 | 0.03 | 0.378 | O 91% |

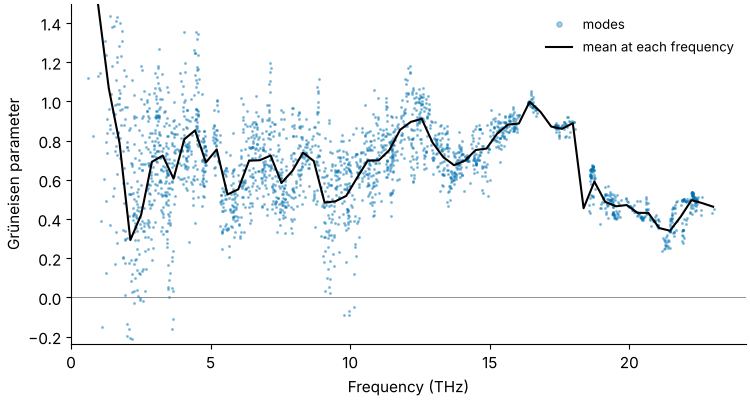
The volume Grüneisen parameters of 2,500 modes of ordering F3-1 picked at random from the mesh, of which 34 lie outside the plot. A positive one softens as the crystal swells. Modes with a negative one hold 1.7% of the heat capacity at 300 K.

#### Expansion to first order

Warming at a fixed cell builds up a thermal pressure, positive in compression, whose slope with temperature is Σ c·γᵢ/V over the modes, where c is a mode's heat capacity. Letting the cell yield turns that into α = S·Σ c·γ/V. At 300 K, Cv = 2.3641 k per atom and V = 15.563 Å³ per atom, so Cv/V = 2.0973 MPa/K.

| Direction | γ, weighted by heat capacity | Thermal pressure's slope (MPa/K) | α (10⁻⁶/K) |
| --- | --- | --- | --- |
| xx | 0.799 | 1.676 | 7.54 |
| yy | 0.882 | 1.849 | 9.97 |
| zz | 0.351 | 0.736 | 12.69 |
| yz | 0.000 | −0.001 | −1.36 |
| xz | 0.004 | 0.009 | 0.29 |
| xy | 0.091 | 0.191 | 3.78 |

The first three add up to a volume coefficient of 30.2×10⁻⁶/K, and the shears are engineering strains. The tensor's principal values are 6.5, 10.9, 12.9×10⁻⁶/K. Zero-point motion alone swells the static cell by 0.68% in volume. The heat capacity at constant pressure adds T·V·α·C·α, which is 0.0139 k per atom at 300 K.

| T (K) | γ = αBV/Cv | α along a (10⁻⁶/K) | along b | along c | α volume | Volume over the static one (%) | Cp (J/(K mol of atoms)) |
| --- | --- | --- | --- | --- | --- | --- | --- |
| 30 | 0.773 | 0.08 | 0.81 | 3.47 | 4.02 | 0.682 | 1.568 |
| 40 | 0.683 | 0.27 | 1.41 | 4.62 | 5.91 | 0.687 | 2.611 |
| 50 | 0.646 | 0.52 | 1.97 | 5.74 | 7.86 | 0.694 | 3.669 |
| 75 | 0.603 | 1.30 | 3.27 | 8.19 | 12.49 | 0.720 | 6.257 |
| 100 | 0.570 | 2.21 | 4.55 | 9.85 | 16.42 | 0.756 | 8.695 |
| 125 | 0.543 | 3.15 | 5.77 | 10.82 | 19.61 | 0.801 | 10.904 |
| 150 | 0.522 | 4.05 | 6.88 | 11.36 | 22.19 | 0.854 | 12.846 |
| 200 | 0.493 | 5.58 | 8.68 | 11.82 | 25.98 | 0.975 | 15.949 |
| 250 | 0.475 | 6.72 | 9.95 | 11.95 | 28.49 | 1.111 | 18.178 |
| 300 | 0.463 | 7.54 | 10.83 | 11.99 | 30.20 | 1.258 | 19.772 |
| 350 | 0.456 | 8.13 | 11.46 | 11.99 | 31.39 | 1.412 | 20.926 |
| 400 | 0.450 | 8.56 | 11.91 | 11.98 | 32.24 | 1.572 | 21.777 |
| 450 | 0.446 | 8.89 | 12.24 | 11.96 | 32.86 | 1.734 | 22.420 |
| 500 | 0.443 | 9.13 | 12.49 | 11.95 | 33.33 | 1.900 | 22.916 |
| 600 | 0.440 | 9.48 | 12.84 | 11.93 | 33.97 | 2.237 | 23.622 |
| 700 | 0.437 | 9.69 | 13.06 | 11.92 | 34.38 | 2.579 | 24.095 |
| 800 | 0.436 | 9.84 | 13.21 | 11.91 | 34.65 | 2.924 | 24.433 |
| 900 | 0.435 | 9.94 | 13.31 | 11.91 | 34.84 | 3.271 | 24.689 |
| 1000 | 0.434 | 10.02 | 13.38 | 11.90 | 34.98 | 3.621 | 24.892 |

Under 30 K the mesh is too coarse for the few modes that count.

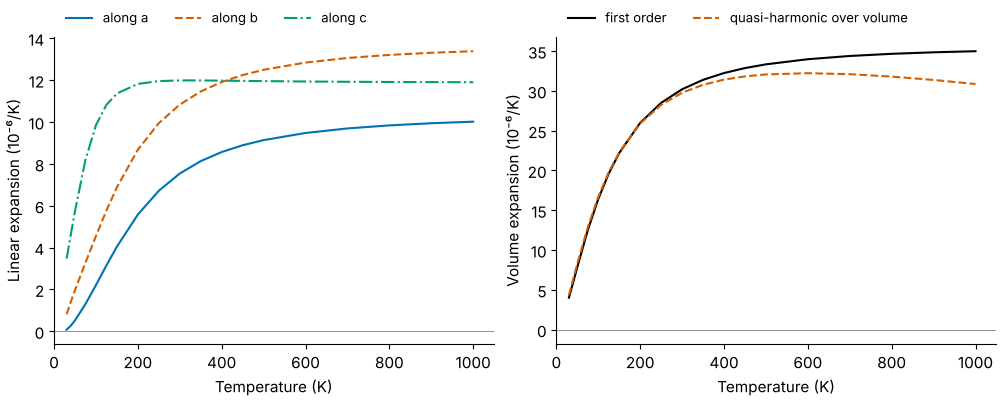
The coefficients of thermal expansion of ordering F3-1, along the conventional cell's axes to first order (left) and of its volume (right). The quasi-harmonic curve ends where its least free energy leaves the volumes in the fit, or at 1,000 K.

#### The quasi-harmonic approximation over volume

At each of these volumes the cell's shape and the atoms were relaxed in the static potential, and the phonons were calculated again. Energies are in meV per atom, the static one being measured from the static minimum.

| Change (%) | Volume (Å³/atom) | Static energy | Static pressure (GPa) | Lowest mode (THz) | Mean (THz) | Phonons' free energy at 0 K | 300 K | 600 K | 900 K | In the fit |
| --- | --- | --- | --- | --- | --- | --- | --- | --- | --- | --- |
| −3.5 | 15.018 | 2.17 | 1.347 | 0.22 | 10.117 | 62.76 | 31.45 | −60.53 | −189.76 | yes |
| −2.0 | 15.252 | 0.67 | 0.717 | 0.20 | 10.054 | 62.37 | 30.74 | −61.77 | −191.58 | yes |
| −1.0 | 15.407 | 0.16 | 0.341 | 0.19 | 10.015 | 62.13 | 30.29 | −62.59 | −192.77 | yes |
| 0.0 | 15.563 | 0.00 | 0.000 | 0.18 | 9.978 | 61.90 | 29.86 | −63.34 | −193.87 | yes |
| 1.0 | 15.719 | 0.15 | −0.312 | 0.19 | 9.945 | 61.69 | 29.47 | −64.04 | −194.89 | yes |
| 2.0 | 15.874 | 0.59 | −0.593 | 0.17 | 9.916 | 61.52 | 29.13 | −64.65 | −195.79 | yes |
| 3.5 | 16.108 | 1.71 | −0.944 | 0.18 | 9.874 | 61.26 | 28.65 | −65.52 | −197.05 | yes |
| 5.0 | 16.341 | 3.32 | −1.244 | 0.15 | 9.838 | 61.03 | 28.19 | −66.34 | −198.27 | yes |
| 7.0 | 16.652 | 6.04 | −1.544 | 0.11 | 9.801 | 60.80 | 27.67 | −67.29 | −199.67 | yes |
| 9.5 | 17.041 | 10.10 | −1.770 | 0.09 | 9.770 | 60.61 | 27.20 | −68.16 | −200.94 | yes |

The static energy is fitted by a third-order Birch–Murnaghan curve, which gives the calculated pressures within 0.04 GPa, and the phonons' free energy by a parabola, which misses it at 300 K by at most 0.023 meV per atom. Their sum F is least at the equilibrium volume. There B = V·∂²F/∂V², α = (∂s/∂V)/B with s the entropy, and Cp = Cv + T·V·B·α².

| T (K) | Volume (Å³/atom) | B (GPa) | α volume (10⁻⁶/K) | The same to first order | Cp (J/(K mol of atoms)) |
| --- | --- | --- | --- | --- | --- |
| 0 | 15.6636 | 32.2 | 0.0 | 0.0 | 0.000 |
| 50 | 15.6666 | 32.1 | 8.3 | 7.9 | 3.686 |
| 75 | 15.6707 | 32.0 | 12.9 | 12.5 | 6.282 |
| 100 | 15.6767 | 32.0 | 16.7 | 16.4 | 8.723 |
| 125 | 15.6838 | 31.9 | 19.8 | 19.6 | 10.933 |
| 150 | 15.6919 | 31.8 | 22.3 | 22.2 | 12.875 |
| 200 | 15.7111 | 31.6 | 25.9 | 26.0 | 15.970 |
| 250 | 15.7324 | 31.4 | 28.2 | 28.5 | 18.187 |
| 300 | 15.7551 | 31.3 | 29.8 | 30.2 | 19.766 |
| 350 | 15.7789 | 31.1 | 30.8 | 31.4 | 20.902 |
| 400 | 15.8037 | 30.9 | 31.4 | 32.2 | 21.736 |
| 450 | 15.8285 | 30.8 | 31.8 | 32.9 | 22.360 |
| 500 | 15.8538 | 30.6 | 32.1 | 33.3 | 22.837 |
| 600 | 15.9049 | 30.4 | 32.2 | 34.0 | 23.505 |
| 700 | 15.9564 | 30.1 | 32.1 | 34.4 | 23.939 |
| 800 | 16.0075 | 29.9 | 31.8 | 34.7 | 24.236 |
| 900 | 16.0581 | 29.8 | 31.4 | 34.8 | 24.449 |
| 1000 | 16.1082 | 29.6 | 30.9 | 35.0 | 24.606 |

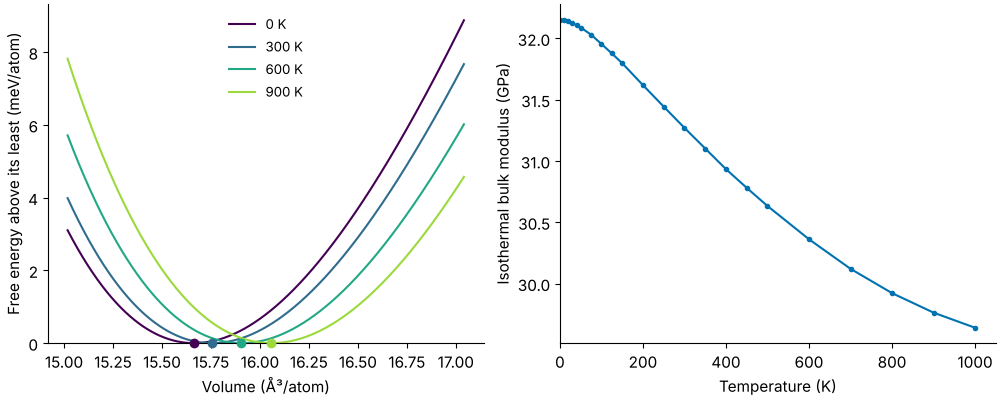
The fitted quasi-harmonic free energy of ordering F3-1 against volume, each curve measured from its own lowest value, with a dot on each minimum that lies inside the range (left). The bulk modulus is the curvature at the minimum (right).

#### Error bars

The first-order calculation was repeated with a supercell of 1160 atoms, a mesh of 8×6×6 and strains of ±1.0%. Its lowest mode is 0.26 THz. At 300 K the two runs give the following.

| Run | α along a (10⁻⁶/K) | along b | along c | α volume | γ = αBV/Cv | Static B (GPa) | Cp (J/(K mol of atoms)) | Entropy (J/(K mol of atoms)) |
| --- | --- | --- | --- | --- | --- | --- | --- | --- |
| Main | 7.54 | 10.83 | 11.99 | 30.20 | 0.46 | 32.18 | 19.77 | 21.77 |
| Repeated | 6.97 | 10.89 | 14.59 | 32.59 | 0.51 | 32.56 | 19.78 | 21.78 |

The fit over volume was repeated without an outer volume.

| Fit | B (GPa) | α volume (10⁻⁶/K) |
| --- | --- | --- |
| All volumes | 31.27 | 29.76 |
| Without the smallest | 31.53 | 29.45 |
| Without the largest | 31.25 | 29.76 |

| Value | Source | Arithmetic | Change |
| --- | --- | --- | --- |
| Volume expansion, first order (10⁻⁶/K) | supercell, mesh and strain | 32.59 − 30.20 | 2.39 |
| Volume expansion, first order (10⁻⁶/K) | the two theories | 29.76 − 30.20 | −0.44 |
| Volume expansion, quasi-harmonic over volume (10⁻⁶/K) | the two theories | 30.20 − 29.76 | 0.44 |
| Volume expansion, quasi-harmonic over volume (10⁻⁶/K) | the fit's range | 29.45 − 29.76 | −0.31 |
| Grüneisen parameter, αBV/Cv | supercell, mesh and strain | 0.51 − 0.46 | 0.05 |
| Grüneisen parameter, αBV/Cv | the two theories | −0.44 × 0.0153, which is BV/Cv in 10⁶ K | −0.01 |
| Cp (J/(K mol of atoms)) | supercell, mesh and strain | 19.78 − 19.77 | 0.01 |
| Cp (J/(K mol of atoms)) | the expansion's bar | 2 × 2.43/30.20 × 0.12, which is Cp − Cv | 0.02 |
| Vibrational entropy (J/(K mol of atoms)) | supercell, mesh and strain | 21.78 − 21.77 | 0.01 |
| Static bulk modulus (GPa) | supercell, mesh and strain | 32.56 − 32.18 | 0.38 |
| Bulk modulus, quasi-harmonic over volume (GPa) | the fit's range | 31.53 − 31.27 | 0.26 |

A value's bar is the root of the sum of the squares of its changes, and at least one in the last place that is printed.

### Ordering F3-2

The ordering (P1, 20 atoms) was taken from DFT and relaxed again in the learned potential, since phonons need a structure at rest in the forces that are used. Its volume went from 16.607 to 16.669 Å³ per atom, a change of 0.4%, and the furthest that an atom moved within the cell was 0.076 Å. The conventional cell is then a = 5.205, b = 8.104 and c = 8.901 Å, with α = 108.0°, β = 93.9° and γ = 108.3°.

The force constants come from moving each of the 20 atoms of the primitive cell by ±0.02 Å along three axes, in a supercell of 2120 atoms. On a mesh of 12×8×8 wave vectors, which avoids Γ, the frequencies reach 23.21 THz and average 10.06 THz. As interpolated, the lowest is imaginary, at 0.09i THz, and the 0.01% of the modes that are imaginary or under 0.1 THz are left out of every sum.

The softest interpolated modes were calculated again in supercells that hold their wave vectors, which are given in the conventional cell's reciprocal axes.

| q | Atoms in the supercell | Lowest mode as interpolated (THz) | Calculated directly (THz) |
| --- | --- | --- | --- |
| (−1/21, 1/21, 1/21) | 420 | 0.19i | 0.14 |
| (0, 1/8, 0) | 160 | 0.26i | 0.25 |

The mesh's modes are spread as follows, per atom of the crystal. Each mode is divided among the elements by their shares of its kinetic energy.

| Frequency (THz) | All | O | Mg | S | Sb |
| --- | --- | --- | --- | --- | --- |
| 0.00 to 0.77 | 0.0228 | 0.0032 | 0.0032 | 0.0015 | 0.0149 |
| 0.77 to 1.55 | 0.0809 | 0.0110 | 0.0088 | 0.0060 | 0.0551 |
| 1.55 to 2.32 | 0.1053 | 0.0129 | 0.0110 | 0.0108 | 0.0707 |
| 2.32 to 3.09 | 0.1819 | 0.0181 | 0.0127 | 0.0294 | 0.1217 |
| 3.09 to 3.87 | 0.1526 | 0.0182 | 0.0118 | 0.0255 | 0.0971 |
| 3.87 to 4.64 | 0.1305 | 0.0175 | 0.0114 | 0.0378 | 0.0639 |
| 4.64 to 5.42 | 0.1365 | 0.0286 | 0.0194 | 0.0412 | 0.0473 |
| 5.42 to 6.19 | 0.0958 | 0.0375 | 0.0313 | 0.0109 | 0.0161 |
| 6.19 to 6.96 | 0.1243 | 0.0489 | 0.0447 | 0.0190 | 0.0117 |
| 6.96 to 7.74 | 0.1354 | 0.0570 | 0.0569 | 0.0114 | 0.0101 |
| 7.74 to 8.51 | 0.1572 | 0.0607 | 0.0697 | 0.0177 | 0.0091 |
| 8.51 to 9.28 | 0.1444 | 0.0482 | 0.0664 | 0.0209 | 0.0089 |
| 9.28 to 10.06 | 0.1480 | 0.0522 | 0.0667 | 0.0201 | 0.0090 |
| 10.06 to 10.83 | 0.1698 | 0.0648 | 0.0667 | 0.0246 | 0.0136 |
| 10.83 to 11.61 | 0.1292 | 0.0630 | 0.0465 | 0.0114 | 0.0082 |
| 11.61 to 12.38 | 0.1189 | 0.0654 | 0.0435 | 0.0044 | 0.0055 |
| 12.38 to 13.15 | 0.1158 | 0.0673 | 0.0403 | 0.0029 | 0.0053 |
| 13.15 to 13.93 | 0.1333 | 0.0859 | 0.0402 | 0.0018 | 0.0054 |
| 13.93 to 14.70 | 0.0676 | 0.0420 | 0.0232 | 0.0006 | 0.0017 |
| 14.70 to 15.47 | 0.0710 | 0.0469 | 0.0220 | 0.0005 | 0.0015 |
| 15.47 to 16.25 | 0.0771 | 0.0540 | 0.0213 | 0.0003 | 0.0014 |
| 16.25 to 17.02 | 0.0400 | 0.0281 | 0.0110 | 0.0001 | 0.0008 |
| 17.02 to 17.80 | 0.0117 | 0.0086 | 0.0030 | 0.0000 | 0.0001 |
| 17.80 to 18.57 | 0.0577 | 0.0522 | 0.0029 | 0.0001 | 0.0024 |
| 18.57 to 19.34 | 0.0789 | 0.0708 | 0.0042 | 0.0002 | 0.0037 |
| 19.34 to 20.12 | 0.0370 | 0.0337 | 0.0012 | 0.0001 | 0.0019 |
| 20.12 to 20.89 | 0.1004 | 0.0918 | 0.0035 | 0.0004 | 0.0048 |
| 20.89 to 21.66 | 0.0770 | 0.0698 | 0.0036 | 0.0002 | 0.0033 |
| 21.66 to 22.44 | 0.0599 | 0.0550 | 0.0018 | 0.0001 | 0.0030 |
| 22.44 to 23.21 | 0.0392 | 0.0363 | 0.0011 | 0.0000 | 0.0018 |

#### Heat capacity and entropy

With x = hν/kT, a mode adds k·x²eˣ/(eˣ − 1)² to the heat capacity, k[x/(eˣ − 1) − ln(1 − e⁻ˣ)] to the entropy, and hν/2 + kT ln(1 − e⁻ˣ) to the free energy. These are averaged over the mesh, and given per atom. The mean square frequency is 136.15 THz², which corresponds to a Debye temperature of (h/k)·√(5⟨ν²⟩/3) = 723 K.

| T (K) | Free energy (meV) | Energy (meV) | Entropy (k) | Cv (k) | Cv (J/(g K)) |
| --- | --- | --- | --- | --- | --- |
| 0 | 62.39 | 62.39 | 0.0000 | 0.0000 | 0.0000 |
| 30 | 62.30 | 62.58 | 0.1082 | 0.2082 | 0.0424 |
| 40 | 62.18 | 62.81 | 0.1842 | 0.3267 | 0.0665 |
| 50 | 61.98 | 63.15 | 0.2700 | 0.4465 | 0.0909 |
| 75 | 61.15 | 64.43 | 0.5073 | 0.7433 | 0.1514 |
| 100 | 59.79 | 66.34 | 0.7608 | 1.0300 | 0.2097 |
| 125 | 57.87 | 68.85 | 1.0195 | 1.2935 | 0.2634 |
| 150 | 55.39 | 71.89 | 1.2764 | 1.5265 | 0.3108 |
| 200 | 48.82 | 79.32 | 1.7694 | 1.8989 | 0.3866 |
| 250 | 40.20 | 88.10 | 2.2235 | 2.1656 | 0.4409 |
| 300 | 29.72 | 97.87 | 2.6360 | 2.3552 | 0.4796 |
| 350 | 17.54 | 108.32 | 3.0099 | 2.4914 | 0.5073 |
| 400 | 3.83 | 119.28 | 3.3494 | 2.5910 | 0.5276 |
| 450 | −11.28 | 130.62 | 3.6591 | 2.6652 | 0.5427 |
| 500 | −27.66 | 142.23 | 3.9429 | 2.7216 | 0.5542 |
| 600 | −63.87 | 166.04 | 4.4466 | 2.7997 | 0.5701 |
| 700 | −104.10 | 190.40 | 4.8822 | 2.8495 | 0.5802 |
| 800 | −147.86 | 215.11 | 5.2650 | 2.8831 | 0.5870 |
| 900 | −194.72 | 240.06 | 5.6060 | 2.9066 | 0.5918 |
| 1000 | −244.38 | 265.18 | 5.9132 | 2.9238 | 0.5953 |

#### Stiffness

The cell was strained by ±0.6% in each of the six Voigt directions, with shears as engineering strains, and its atoms were relaxed each time. x, y and z are the Cartesian axes in which the conventional cell's unit vectors are a = (1.000, 0.000, −0.001), b = (−0.314, 0.949, 0.001), c = (−0.067, −0.348, 0.935). Stresses are in GPa, and positive in tension.

| Strain | xx | yy | zz | yz | xz | xy | Energy (meV/atom) | Largest shift (Å) |
| --- | --- | --- | --- | --- | --- | --- | --- | --- |
| +xx | 0.730 | 0.185 | 0.096 | 0.013 | 0.011 | −0.009 | 0.230 | 0.015 |
| −xx | −0.749 | −0.206 | −0.104 | −0.016 | −0.014 | 0.012 | 0.233 | 0.014 |
| +yy | 0.199 | 0.668 | 0.055 | −0.003 | 0.005 | 0.026 | 0.207 | 0.020 |
| −yy | −0.200 | −0.688 | −0.055 | 0.000 | −0.009 | −0.040 | 0.216 | 0.025 |
| +zz | 0.092 | 0.042 | 0.180 | −0.011 | 0.036 | 0.017 | 0.058 | 0.016 |
| −zz | −0.106 | −0.060 | −0.194 | 0.011 | −0.041 | −0.012 | 0.060 | 0.016 |
| +yz | 0.013 | −0.005 | −0.012 | 0.051 | 0.019 | 0.005 | 0.015 | 0.015 |
| −yz | −0.014 | 0.001 | 0.009 | −0.053 | −0.021 | −0.005 | 0.017 | 0.015 |
| +xz | 0.011 | 0.003 | 0.036 | 0.019 | 0.070 | 0.001 | 0.021 | 0.014 |
| −xz | −0.015 | −0.012 | −0.041 | −0.020 | −0.070 | 0.002 | 0.025 | 0.013 |
| +xy | −0.015 | 0.030 | 0.011 | 0.003 | −0.001 | 0.231 | 0.074 | 0.011 |
| −xy | 0.008 | −0.036 | −0.013 | −0.007 | −0.003 | −0.229 | 0.072 | 0.012 |

Each column of the stiffness is the difference between two such stresses over 0.012. So C₁₁ = (0.730 − (−0.749))/0.012 = 123.3 GPa. Making the matrix symmetric and giving it the relaxed structure's symmetry changes no entry by more than 0.4 GPa.

| C (GPa) | xx | yy | zz | yz | xz | xy |
| --- | --- | --- | --- | --- | --- | --- |
| xx | 123.3 | 32.9 | 16.5 | 2.3 | 2.1 | −1.8 |
| yy | 32.9 | 113.0 | 8.8 | −0.3 | 1.2 | 5.5 |
| zz | 16.5 | 8.8 | 31.1 | −1.8 | 6.4 | 2.2 |
| yz | 2.3 | −0.3 | −1.8 | 8.7 | 3.3 | 0.8 |
| xz | 2.1 | 1.2 | 6.4 | 3.3 | 11.6 | 0.1 |
| xy | −1.8 | 5.5 | 2.2 | 0.8 | 0.1 | 38.3 |

Its least eigenvalue is 5.3 GPa, so it resists every strain. Its inverse is the compliance S, and one over the sum of S's upper left nine entries is the static bulk modulus under even pressure, 22.9 GPa.

#### Grüneisen parameters

The force constants were calculated again in each of the twelve strained cells. A mode with eigenvector e and angular frequency ω then has γᵢ = −⟨e|∂D/∂εᵢ|e⟩/(2ω²) = −∂ln ω/∂εᵢ, where D is the dynamical matrix, and its volume parameter is the mean of γ along x, y and z. The optical modes at Γ are these. Modes within 0.005 THz share their mean. No separate long-range electric term is added to the phonons, so the splitting of longitudinal from transverse optical modes is missing at Γ and rough near it.

| Mode | THz | Mostly | γ xx | γ yy | γ zz | γ volume |
| --- | --- | --- | --- | --- | --- | --- |
| 4 | 1.57 | Sb 80% | −9.52 | −34.98 | −7.14 | −17.21 |
| 5 | 2.17 | Sb 61% | 1.86 | 0.20 | 1.01 | 1.02 |
| 6 | 2.27 | Sb 64% | 0.60 | 0.29 | 0.90 | 0.60 |
| 7 | 2.64 | Sb 45% | 1.33 | 0.45 | 1.67 | 1.15 |
| 8 | 2.90 | Sb 78% | 1.04 | 0.91 | 0.36 | 0.77 |
| 9 | 3.06 | Sb 78% | 0.89 | 0.78 | 0.34 | 0.67 |
| 10 | 3.52 | Sb 56% | 0.57 | 0.18 | 0.89 | 0.55 |
| 11 | 3.81 | Sb 63% | 1.28 | 0.77 | 0.56 | 0.87 |
| 12 | 4.23 | S 68% | 0.94 | −0.97 | 1.49 | 0.48 |
| 13 | 4.31 | Sb 41% | 1.02 | 0.02 | 1.15 | 0.73 |
| 14 | 4.50 | Sb 65% | 0.34 | 0.05 | 0.32 | 0.23 |
| 15 | 4.87 | Sb 54% | 0.66 | 0.18 | 0.41 | 0.42 |
| 16 | 5.19 | Sb 40% | 1.04 | 0.27 | 0.73 | 0.68 |
| 17 | 5.26 | Sb 35% | 0.74 | −0.47 | −0.08 | 0.06 |
| 18 | 5.91 | O 43% | −0.02 | 0.57 | 0.72 | 0.42 |
| 19 | 6.43 | S 36% | −0.18 | −0.13 | −0.30 | −0.20 |
| 20 | 6.60 | O 43% | 0.26 | −0.07 | 0.05 | 0.08 |
| 21 | 7.08 | O 63% | 0.55 | 1.47 | −0.09 | 0.64 |
| 22 | 7.41 | Mg 41% | 0.48 | 0.25 | 0.49 | 0.41 |
| 23 | 7.72 | Mg 49% | 0.82 | 0.42 | 0.13 | 0.45 |
| 24 | 7.93 | O 49% | 0.54 | 1.02 | 0.05 | 0.53 |
| 25 | 8.13 | Mg 62% | 1.01 | 0.97 | 0.04 | 0.68 |
| 26 | 8.24 | O 36% | 1.14 | 0.54 | 0.41 | 0.70 |
| 27 | 8.29 | Mg 56% | 0.99 | 0.85 | −0.04 | 0.60 |
| 28 | 8.43 | Mg 42% | 0.48 | 0.70 | 0.29 | 0.49 |
| 29 | 9.04 | Mg 61% | 1.16 | 0.38 | 0.13 | 0.55 |
| 30 | 9.36 | Mg 41% | 0.89 | 0.95 | 0.53 | 0.79 |
| 31 | 9.65 | Mg 53% | 0.69 | 1.26 | 0.12 | 0.69 |
| 32 | 10.01 | Mg 47% | 1.48 | 0.59 | −0.08 | 0.66 |
| 33 | 10.09 | O 34% | 0.41 | 0.79 | 0.05 | 0.42 |
| 34 | 10.19 | O 60% | 1.47 | 0.77 | 0.25 | 0.83 |
| 35 | 10.55 | Mg 57% | 0.96 | 0.90 | 0.11 | 0.66 |
| 36 | 10.86 | O 38% | 0.44 | 0.18 | −0.24 | 0.13 |
| 37 | 11.14 | O 60% | 0.81 | 1.39 | 0.23 | 0.81 |
| 38 | 11.30 | O 44% | 0.67 | 0.94 | 0.19 | 0.60 |
| 39 | 11.72 | O 48% | 0.92 | 1.53 | 0.16 | 0.87 |
| 40 | 11.87 | Mg 66% | 0.89 | 0.93 | 0.02 | 0.61 |
| 41 | 12.23 | O 78% | 0.81 | 1.20 | 0.06 | 0.69 |
| 42 | 12.80 | O 50% | 0.96 | 1.06 | 0.16 | 0.73 |
| 43 | 12.95 | O 71% | 1.19 | 1.11 | 0.23 | 0.84 |
| 44 | 13.30 | O 65% | 1.15 | 1.01 | 0.29 | 0.82 |
| 45 | 13.52 | O 69% | 1.22 | 1.02 | 0.08 | 0.77 |
| 46 | 13.79 | O 64% | 0.82 | 0.86 | 0.04 | 0.57 |
| 47 | 14.42 | O 54% | 1.62 | 1.09 | 0.08 | 0.93 |
| 48 | 14.72 | O 71% | 0.93 | 0.87 | 0.41 | 0.73 |
| 49 | 15.30 | O 74% | 1.63 | 1.56 | 0.06 | 1.09 |
| 50 | 15.91 | O 62% | 1.48 | 1.58 | −0.08 | 0.99 |
| 51 | 16.81 | O 72% | 1.59 | 1.69 | 0.06 | 1.11 |
| 52 | 17.94 | O 90% | 0.87 | 0.56 | 0.20 | 0.55 |
| 53 | 18.54 | O 92% | 0.89 | 1.13 | 0.06 | 0.70 |
| 54 | 18.77 | O 90% | 0.55 | 0.43 | 0.08 | 0.35 |
| 55 | 19.90 | O 93% | 0.37 | −0.34 | −0.14 | −0.04 |
| 56 | 19.98 | O 91% | 0.98 | 0.38 | 0.05 | 0.47 |
| 57 | 20.66 | O 93% | 0.82 | 0.69 | 0.16 | 0.56 |
| 58 | 21.13 | O 92% | 0.66 | 0.75 | −0.03 | 0.46 |
| 59 | 21.63 | O 93% | 0.54 | 0.09 | −0.05 | 0.19 |
| 60 | 22.68 | O 93% | 0.88 | 0.62 | 0.11 | 0.54 |

Over the whole mesh, with the branches numbered by frequency at each wave vector:

| Branch | Range (THz) | Mean γ | Its standard deviation | Heat capacity at 300 K (k) | Mostly |
| --- | --- | --- | --- | --- | --- |
| 1 | 0.09i to 1.29 | −16.85 | 20.19 | 0.993 | Sb 67% |
| 2 | 0.28 to 1.73 | −3.55 | 3.70 | 0.996 | Sb 69% |
| 3 | 0.49 to 2.23 | −0.83 | 2.25 | 0.993 | Sb 66% |
| 4 | 1.48 to 2.49 | −0.83 | 3.63 | 0.990 | Sb 68% |
| 5 | 2.03 to 2.63 | 0.53 | 0.33 | 0.988 | Sb 70% |
| 6 | 2.27 to 2.77 | 0.81 | 0.39 | 0.987 | Sb 71% |
| 7 | 2.55 to 3.06 | 0.95 | 0.38 | 0.983 | Sb 58% |
| 8 | 2.83 to 3.24 | 0.84 | 0.25 | 0.981 | Sb 65% |
| 9 | 2.99 to 3.37 | 0.78 | 0.25 | 0.978 | Sb 66% |
| 10 | 3.32 to 3.65 | 0.92 | 0.25 | 0.975 | Sb 66% |
| 11 | 3.49 to 3.95 | 0.77 | 0.21 | 0.970 | Sb 60% |
| 12 | 3.87 to 4.31 | 0.54 | 0.19 | 0.965 | Sb 50% |
| 13 | 4.03 to 4.46 | 0.71 | 0.20 | 0.962 | Sb 50% |
| 14 | 4.48 to 4.85 | 0.50 | 0.19 | 0.955 | Sb 37% |
| 15 | 4.70 to 5.02 | 0.47 | 0.18 | 0.951 | Sb 37% |
| 16 | 5.04 to 5.26 | 0.65 | 0.13 | 0.945 | S 35% |
| 17 | 5.26 to 5.86 | 0.18 | 0.19 | 0.937 | Mg 33% |
| 18 | 5.89 to 6.12 | 0.15 | 0.23 | 0.927 | O 44% |
| 19 | 6.13 to 6.42 | 0.21 | 0.25 | 0.920 | O 47% |
| 20 | 6.46 to 6.72 | −0.14 | 0.30 | 0.912 | O 35% |
| 21 | 6.76 to 7.18 | 0.43 | 0.27 | 0.903 | Mg 45% |
| 22 | 6.99 to 7.49 | 0.39 | 0.12 | 0.896 | Mg 43% |
| 23 | 7.29 to 7.80 | 0.36 | 0.15 | 0.888 | O 42% |
| 24 | 7.46 to 7.97 | 0.52 | 0.12 | 0.881 | Mg 45% |
| 25 | 7.88 to 8.26 | 0.49 | 0.14 | 0.872 | Mg 43% |
| 26 | 8.08 to 8.49 | 0.56 | 0.11 | 0.866 | Mg 43% |
| 27 | 8.30 to 8.72 | 0.65 | 0.10 | 0.858 | Mg 47% |
| 28 | 8.42 to 9.06 | 0.70 | 0.12 | 0.850 | Mg 44% |
| 29 | 8.83 to 9.27 | 0.70 | 0.09 | 0.842 | Mg 50% |
| 30 | 9.16 to 9.44 | 0.79 | 0.11 | 0.834 | Mg 40% |
| 31 | 9.35 to 9.84 | 0.64 | 0.15 | 0.825 | Mg 48% |
| 32 | 9.65 to 10.07 | 0.70 | 0.09 | 0.816 | Mg 46% |
| 33 | 9.90 to 10.28 | 0.67 | 0.10 | 0.809 | Mg 45% |
| 34 | 10.14 to 10.60 | 0.53 | 0.11 | 0.799 | Mg 40% |
| 35 | 10.32 to 10.88 | 0.47 | 0.12 | 0.793 | Mg 38% |
| 36 | 10.50 to 11.10 | 0.53 | 0.15 | 0.785 | O 38% |
| 37 | 10.80 to 11.41 | 0.61 | 0.12 | 0.775 | O 48% |
| 38 | 11.15 to 11.71 | 0.62 | 0.09 | 0.765 | O 51% |
| 39 | 11.45 to 12.11 | 0.67 | 0.10 | 0.753 | O 48% |
| 40 | 11.67 to 12.34 | 0.69 | 0.13 | 0.743 | O 55% |
| 41 | 12.05 to 12.68 | 0.76 | 0.06 | 0.731 | O 62% |
| 42 | 12.44 to 12.93 | 0.80 | 0.07 | 0.716 | O 54% |
| 43 | 12.73 to 13.28 | 0.86 | 0.10 | 0.707 | O 64% |
| 44 | 13.06 to 13.46 | 0.83 | 0.08 | 0.695 | O 60% |
| 45 | 13.42 to 13.75 | 0.75 | 0.07 | 0.686 | O 65% |
| 46 | 13.68 to 14.19 | 0.73 | 0.09 | 0.673 | O 68% |
| 47 | 14.30 to 14.84 | 0.89 | 0.07 | 0.649 | O 61% |
| 48 | 14.60 to 15.27 | 0.88 | 0.09 | 0.633 | O 63% |
| 49 | 15.19 to 15.83 | 0.90 | 0.07 | 0.613 | O 72% |
| 50 | 15.92 to 16.37 | 0.98 | 0.05 | 0.593 | O 70% |
| 51 | 16.57 to 17.26 | 1.01 | 0.04 | 0.563 | O 71% |
| 52 | 17.96 to 18.45 | 0.50 | 0.04 | 0.514 | O 90% |
| 53 | 18.45 to 18.74 | 0.46 | 0.07 | 0.501 | O 90% |
| 54 | 18.73 to 19.56 | 0.48 | 0.05 | 0.483 | O 90% |
| 55 | 19.90 to 20.30 | 0.46 | 0.16 | 0.450 | O 92% |
| 56 | 20.07 to 20.79 | 0.21 | 0.12 | 0.436 | O 91% |
| 57 | 20.66 to 21.24 | 0.44 | 0.07 | 0.423 | O 90% |
| 58 | 21.02 to 21.62 | 0.38 | 0.08 | 0.410 | O 91% |
| 59 | 21.62 to 22.40 | 0.30 | 0.08 | 0.393 | O 92% |
| 60 | 22.38 to 23.21 | 0.54 | 0.03 | 0.372 | O 93% |

#### Expansion to first order

Warming at a fixed cell builds up a thermal pressure, positive in compression, whose slope with temperature is Σ c·γᵢ/V over the modes, where c is a mode's heat capacity. Letting the cell yield turns that into α = S·Σ c·γ/V. At 300 K, Cv = 2.3552 k per atom and V = 16.669 Å³ per atom, so Cv/V = 1.9508 MPa/K.

| Direction | γ, weighted by heat capacity | Thermal pressure's slope (MPa/K) | α (10⁻⁶/K) |
| --- | --- | --- | --- |
| xx | 0.609 | 1.187 | 16.35 |
| yy | −0.524 | −1.023 | −17.38 |
| zz | 0.175 | 0.341 | 9.32 |
| yz | −0.384 | −0.749 | −75.20 |
| xz | −0.410 | −0.800 | −54.29 |
| xy | 1.196 | 2.334 | 65.42 |

The first three add up to a volume coefficient of 8.3×10⁻⁶/K, and the shears are engineering strains. The tensor's principal values are −46.8, −13.6, 68.7×10⁻⁶/K. Zero-point motion alone swells the static cell by 0.64% in volume. The heat capacity at constant pressure adds T·V·α·C·α, which is 0.1060 k per atom at 300 K.

| T (K) | γ = αBV/Cv | α along a (10⁻⁶/K) | along b | along c | α volume | Volume over the static one (%) | Cp (J/(K mol of atoms)) |
| --- | --- | --- | --- | --- | --- | --- | --- |
| 30 | −2.181 | 6.85 | −32.88 | 18.95 | −16.46 | 0.606 | 1.787 |
| 40 | −1.272 | 7.63 | −35.56 | 22.82 | −15.06 | 0.590 | 2.805 |
| 50 | −0.804 | 8.17 | −36.94 | 25.80 | −13.01 | 0.576 | 3.835 |
| 75 | −0.308 | 9.24 | −38.19 | 30.41 | −8.30 | 0.550 | 6.385 |
| 100 | −0.125 | 10.31 | −38.15 | 32.72 | −4.67 | 0.534 | 8.848 |
| 125 | −0.037 | 11.40 | −37.61 | 33.94 | −1.76 | 0.526 | 11.117 |
| 150 | 0.011 | 12.43 | −36.90 | 34.62 | 0.63 | 0.524 | 13.129 |
| 200 | 0.061 | 14.17 | −35.51 | 35.23 | 4.20 | 0.537 | 16.373 |
| 250 | 0.084 | 15.47 | −34.41 | 35.44 | 6.63 | 0.564 | 18.739 |
| 300 | 0.097 | 16.40 | −33.60 | 35.51 | 8.30 | 0.602 | 20.464 |
| 350 | 0.105 | 17.07 | −33.02 | 35.53 | 9.47 | 0.647 | 21.746 |
| 400 | 0.110 | 17.56 | −32.59 | 35.52 | 10.31 | 0.696 | 22.722 |
| 450 | 0.113 | 17.93 | −32.27 | 35.51 | 10.94 | 0.749 | 23.489 |

Under 30 K the mesh is too coarse for the few modes that count. By 500 K the strain from warming has passed 1.7% in the mean or 3% in one direction, and a theory of first order gives no value.

#### The quasi-harmonic approximation over volume

At each of these volumes the cell's shape and the atoms were relaxed in the static potential, and the phonons were calculated again. Energies are in meV per atom, the static one being measured from the static minimum.

| Change (%) | Volume (Å³/atom) | Static energy | Static pressure (GPa) | Lowest mode (THz) | Mean (THz) | Phonons' free energy at 0 K | 300 K | 600 K | 900 K | In the fit |
| --- | --- | --- | --- | --- | --- | --- | --- | --- | --- | --- |
| −3.5 | 16.086 | −1.91 | 1.087 | 0.13 | 10.203 | 63.30 | 32.17 | −59.27 | −187.92 | no |
| −2.0 | 16.336 | 0.50 | 0.492 | 0.10 | 10.114 | 62.74 | 30.25 | −62.95 | −193.39 | no |
| −1.0 | 16.502 | 0.12 | 0.240 | 0.08 | 10.090 | 62.59 | 30.25 | −62.89 | −193.29 | no |
| 0.0 | 16.669 | 0.00 | 0.000 | 0.11i | 10.058 | 62.39 | 29.72 | −63.87 | −194.73 | no |
| 1.0 | 16.836 | 0.11 | −0.223 | 0.07i | 10.041 | 62.29 | 29.86 | −63.53 | −194.21 | no |
| 2.0 | 17.002 | 0.46 | −0.431 | 0.08i | 10.013 | 62.11 | 29.44 | −64.30 | −195.34 | no |
| 3.5 | 17.252 | 1.35 | −0.704 | 0.09i | 9.976 | 61.89 | 28.94 | −65.22 | −196.69 | no |
| 5.0 | 17.502 | 2.64 | −0.939 | 0.13i | 9.941 | 61.67 | 28.44 | −66.13 | −198.02 | no |
| 7.0 | 17.836 | 4.86 | −1.185 | 0.15i | 9.908 | 61.46 | 28.02 | −66.88 | −199.13 | no |
| 9.5 | 18.252 | 8.20 | −1.354 | 0.17i | 9.880 | 61.29 | 27.67 | −67.51 | −200.05 | no |

Modes that are imaginary or under 0.1 THz are left out of the sums, and take their entropy with them. So the fit uses the longest run of volumes round the static one in which a real lowest mode keeps a third of its frequency, the share that is left out changes by under 0.05%, the cell relaxed, and the results lie on smooth curves.

Fewer than five volumes remain, or the least free energy lies outside them even at 0 K, so this route gives no value.

#### Error bars

The first-order calculation was repeated with a supercell of 1160 atoms, a mesh of 10×6×6 and strains of ±1.0%. Its lowest mode is 0.18 THz. At 300 K the two runs give the following.

| Run | α along a (10⁻⁶/K) | along b | along c | α volume | γ = αBV/Cv | Static B (GPa) | Cp (J/(K mol of atoms)) | Entropy (J/(K mol of atoms)) |
| --- | --- | --- | --- | --- | --- | --- | --- | --- |
| Main | 16.40 | −33.60 | 35.51 | 8.30 | 0.10 | 22.85 | 20.46 | 21.92 |
| Repeated | 10.65 | −23.54 | −2.26 | 9.38 | 0.11 | 22.87 | 19.95 | 21.94 |

| Value | Source | Arithmetic | Change |
| --- | --- | --- | --- |
| Volume expansion, first order (10⁻⁶/K) | supercell, mesh and strain | 9.38 − 8.30 | 1.08 |
| Grüneisen parameter, αBV/Cv | supercell, mesh and strain | 0.11 − 0.10 | 0.01 |
| Cp (J/(K mol of atoms)) | supercell, mesh and strain | 19.95 − 20.46 | −0.51 |
| Cp (J/(K mol of atoms)) | the expansion's bar | 2 × 1.08/129.14 × 0.88, which is Cp − Cv; 129.14 is the sum of the principal expansions without their signs | 0.01 |
| Vibrational entropy (J/(K mol of atoms)) | supercell, mesh and strain | 21.94 − 21.92 | 0.02 |
| Static bulk modulus (GPa) | supercell, mesh and strain | 22.87 − 22.85 | 0.02 |

A value's bar is the root of the sum of the squares of its changes, and at least one in the last place that is printed.

### The polymorph's values

| At 300 K | Value | Error bar | The bar covers | Spread among orderings |
| --- | --- | --- | --- | --- |
| Volume expansion, first order (10⁻⁶/K) | 28.6 | ±2.3 | supercell, mesh and strain; the two theories (for some orderings) | 5.6 |
| Grüneisen parameter, αBV/Cv | 0.44 | ±0.05 | supercell, mesh and strain; the two theories (for some orderings) | 0.09 |
| Cp (J/(K mol of atoms)) | 19.82 | ±0.06 | supercell, mesh and strain; the expansion's bar | 0.18 |
| Vibrational entropy (J/(K mol of atoms)) | 21.78 | ±0.01 | supercell, mesh and strain | 0.04 |
| Static bulk modulus (GPa) | 31.5 | ±0.4 | supercell, mesh and strain | 2.4 |
| Cp (J/(g K)) | 0.485 | ±0.001 | supercell, mesh and strain; the expansion's bar | 0.004 |
| Debye temperature of the hot limit, from the mean square frequency (K) | 717 | not calculated | nothing | 2 |

The linear expansion of ordering F3-1 at 300 K, to first order and in 10⁻⁶/K, is:

| Run | Along a | Along b | Along c | Least principal value | Middle | Greatest |
| --- | --- | --- | --- | --- | --- | --- |
| Main | 7.5 | 10.8 | 12.0 | 6.5 | 10.9 | 12.9 |
| Repeated with other settings | 7.0 | 10.9 | 14.6 | 5.5 | 10.6 | 16.5 |

As a test, six supercells were drawn from the harmonic phonons' own distribution of displacements, with zero-point motion. This is the rms force that the harmonic constants miss in them, as a share of the whole, at the first of 100, 300 and 600 K where it passes 40%. The test's supercell is smaller than the phonons', and has harmonic constants of its own. A large share need not shift an element's mean frequency much.

| T (K) | All atoms of ordering F3-1 | O | Mg | S | Sb |
| --- | --- | --- | --- | --- | --- |
| 600 | 34% | 33% | 39% | 45% | 28% |

| T (K) | All atoms of ordering F3-2 | O | Mg | S | Sb |
| --- | --- | --- | --- | --- | --- |
| 600 | 60% | 54% | 65% | 85% | 54% |

Each error bar is the weighted mean of the orderings' own. No bar covers anharmonicity beyond the quasi-harmonic level or the functional's error. The two runs' linear values differ by over half of their range, so the anisotropy isn't resolved. For ordering F3-2 the route over volume gave too little to compare with, so the expansion's bar lacks the two theories' difference, which may be its largest part. With the force constants interpolated between the supercell's own wave vectors, ordering F3-2 has imaginary modes down to 0.26i THz, which are left out of any sum that meets them. At q = (0, 1/8, 0) in the conventional cell's reciprocal axes, interpolation gives 0.26i THz, and a supercell that holds that wave vector gives 0.25 THz. So that mode is an artefact of the interpolation. For S in ordering F3-1 45% of the rms force isn't harmonic at 600 K, so that element's motion is rough from there. In ordering F3-2 60% of the rms force at 600 K isn't harmonic, so its values at that temperature and above are rough. No separate long-range electric term is added to the phonons, so the splitting of longitudinal from transverse optical modes is missing at Γ and rough near it. Values above room temperature assume that the phase survives.



## Inelastic neutron scattering of polymorph F3

The phonons here are calculated in the learned interatomic potential that was used for the structure search.

A neutron that creates a phonon loses that phonon's energy, so the scattering at each momentum transfer Q maps the spectrum. For one mode of angular frequency ω and eigenvector e, the strength is |Σ b·exp(−Q·U·Q/2)·(Q·e)/√m|²·(n + 1)·ħ/(2ω). Σ runs over the primitive cell's N atoms, b is the natural element's coherent scattering length in pymatgen's table, U the atom's mean square displacement, m its mass and n the mode's occupation. The dynamical matrix is taken at Q with the atoms' positions in its phases, so e already holds the phase factor through which the atoms interfere. S(Q, E) is the sum of the strengths in an energy bin, averaged over the directions of Q, and divided by N and by the bin's width. Modes under 0.1 THz are left out.

Polymorph F3 is an ensemble of orderings. This covers ordering F3-1 (P1, 20 atoms) and ordering F3-2 (P1, 20 atoms), which stand for 93% and 7% of its weight at 300 K, each for itself and for any uncalculated orderings that are assigned to it.

### Ordering F3-1

The phonons are the learned potential's, from a supercell of 2640 atoms. In each of 40 shells of Q, 0.25 1/Å thick, 100 vectors were drawn at random. The table gives S(Q, E) in thousandths of fm² per meV and atom, averaged over ranges of Q in 1/Å. Empty rows are skipped. Below the optical modes the scattering comes from few of the vectors, and is the least sure. Warming fills the low modes, but its thermal factor also weakens every one-phonon line, so the warm spectrum can lie under the cold one at high energies.

| Energy (meV) | 20 K, Q 0 to 2 | 20 K, Q 2 to 4 | 20 K, Q 4 to 6 | 20 K, Q 6 to 8 | 20 K, Q 8 to 10 | 300 K, Q 2 to 10 |
| --- | --- | --- | --- | --- | --- | --- |
| 0.0 to 2.5 | 0.5 | 3.6 | 6.5 | 35.9 | 15.1 | 106.8 |
| 2.5 to 5.0 | 1.1 | 13.0 | 29.7 | 62.8 | 97.2 | 221.6 |
| 5.0 to 7.5 | 1.2 | 16.8 | 39.6 | 80.2 | 107.1 | 187.6 |
| 7.5 to 10.0 | 1.4 | 20.5 | 46.0 | 94.3 | 137.7 | 172.6 |
| 10.0 to 12.5 | 1.2 | 14.7 | 35.3 | 71.2 | 99.5 | 107.2 |
| 12.5 to 15.0 | 1.4 | 15.3 | 38.4 | 79.1 | 105.2 | 100.0 |
| 15.0 to 17.5 | 1.0 | 10.2 | 24.5 | 51.2 | 73.8 | 57.5 |
| 17.5 to 20.0 | 1.1 | 10.7 | 26.2 | 51.0 | 75.9 | 53.4 |
| 20.0 to 22.4 | 0.5 | 5.7 | 14.8 | 28.6 | 37.6 | 25.9 |
| 22.4 to 24.9 | 1.1 | 13.1 | 28.6 | 60.1 | 81.3 | 52.6 |
| 24.9 to 27.4 | 1.2 | 14.2 | 34.0 | 66.4 | 96.1 | 57.7 |
| 27.4 to 29.9 | 1.6 | 14.6 | 36.0 | 69.3 | 96.7 | 56.1 |
| 29.9 to 32.4 | 1.4 | 14.2 | 36.2 | 71.0 | 98.6 | 54.8 |
| 32.4 to 34.9 | 1.5 | 13.0 | 32.9 | 63.1 | 85.9 | 47.3 |
| 34.9 to 37.4 | 1.1 | 9.1 | 22.3 | 40.1 | 62.7 | 31.5 |
| 37.4 to 39.9 | 1.1 | 8.8 | 21.9 | 42.3 | 59.8 | 30.2 |
| 39.9 to 42.4 | 1.0 | 8.7 | 19.2 | 37.4 | 52.7 | 26.2 |
| 42.4 to 44.9 | 1.3 | 8.9 | 23.9 | 41.3 | 62.9 | 30.0 |
| 44.9 to 47.4 | 0.9 | 7.4 | 18.9 | 35.1 | 51.6 | 24.6 |
| 47.4 to 49.9 | 1.2 | 7.5 | 20.5 | 35.0 | 52.3 | 24.8 |
| 49.9 to 52.4 | 1.3 | 8.3 | 22.1 | 37.7 | 55.3 | 26.3 |
| 52.4 to 54.9 | 1.0 | 6.1 | 16.1 | 28.8 | 42.8 | 19.7 |
| 54.9 to 57.4 | 1.3 | 7.7 | 19.7 | 34.3 | 53.8 | 24.0 |
| 57.4 to 59.9 | 1.0 | 5.3 | 15.2 | 25.3 | 36.5 | 16.9 |
| 59.9 to 62.4 | 0.8 | 4.6 | 12.1 | 21.7 | 32.8 | 14.5 |
| 62.4 to 64.8 | 1.1 | 5.0 | 14.6 | 23.0 | 36.1 | 16.1 |
| 64.8 to 67.3 | 0.6 | 3.2 | 9.0 | 13.9 | 23.9 | 10.1 |
| 67.3 to 69.8 | 0.6 | 3.1 | 8.9 | 12.7 | 24.0 | 9.6 |
| 69.8 to 72.3 | 0.3 | 1.3 | 3.7 | 5.4 | 9.0 | 3.8 |
| 72.3 to 74.8 | 0.4 | 1.7 | 5.7 | 8.0 | 14.0 | 5.7 |
| 74.8 to 77.3 | 0.5 | 2.3 | 6.7 | 10.7 | 17.8 | 7.3 |
| 77.3 to 79.8 | 0.6 | 3.6 | 9.3 | 16.6 | 25.5 | 10.6 |
| 79.8 to 82.3 | 0.6 | 3.4 | 8.7 | 15.7 | 24.7 | 10.1 |
| 82.3 to 84.8 | 0.4 | 2.9 | 7.6 | 12.9 | 20.1 | 8.3 |
| 84.8 to 87.3 | 0.6 | 2.8 | 8.2 | 14.0 | 22.5 | 9.1 |
| 87.3 to 89.8 | 0.6 | 2.7 | 7.2 | 12.4 | 19.0 | 7.8 |
| 89.8 to 92.3 | 1.0 | 3.9 | 10.4 | 18.3 | 27.5 | 11.4 |
| 92.3 to 94.8 | 0.4 | 1.5 | 3.8 | 7.4 | 12.2 | 4.7 |
| 94.8 to 97.3 | 0.0 | 0.0 | 0.2 | 0.1 | 0.3 | 0.1 |

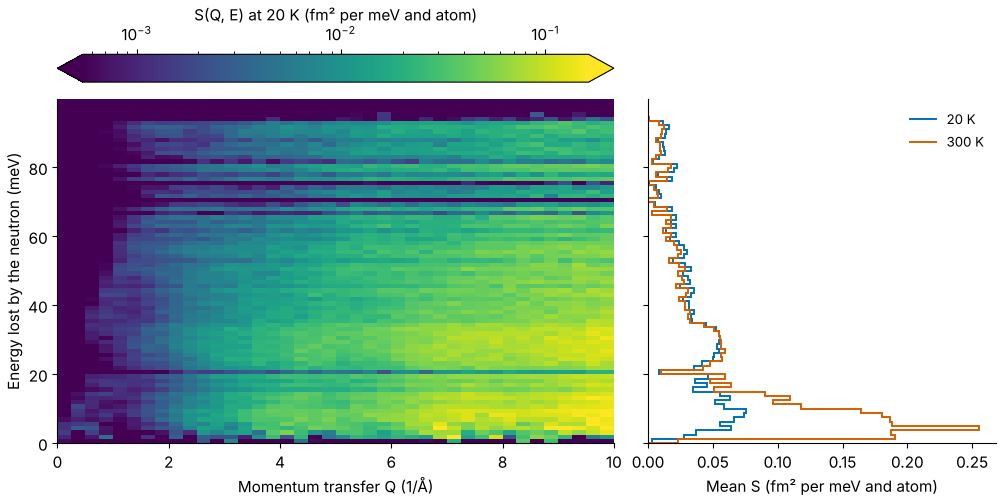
The coherent one-phonon scattering by a powder of ordering F3-1 at 20 K (left, on a logarithmic scale), and its mean over Q from 2 to 10 1/Å at two temperatures (right). The speckle comes from sampling 100 vectors in each shell of Q.

These are the peaks of the mean spectrum at 20 K. A peak is a bin, 1.25 meV wide, that stands over three combined standard errors above the dip between it and any higher one. The search starts after the first bin that lies wholly above 0.1 THz, and at most the ten highest are listed.

| Energy (meV) | THz | S (fm² per meV and atom) | Standard error of S over ten batches of directions |
| --- | --- | --- | --- |
| 9.4 | 2.26 | 0.0756 | ±0.0020 |
| 13.1 | 3.17 | 0.0632 | ±0.0012 |
| 16.8 | 4.07 | 0.0455 | ±0.0007 |
| 19.3 | 4.67 | 0.0460 | ±0.0009 |
| 30.6 | 7.39 | 0.0552 | ±0.0009 |
| 44.3 | 10.70 | 0.0353 | ±0.0006 |
| 46.8 | 11.31 | 0.0321 | ±0.0005 |
| 50.5 | 12.21 | 0.0331 | ±0.0009 |
| 55.5 | 13.42 | 0.0304 | ±0.0007 |
| 80.4 | 19.45 | 0.0226 | ±0.0003 |

### Ordering F3-2

The phonons are the learned potential's, from a supercell of 2120 atoms. In each of 40 shells of Q, 0.25 1/Å thick, 100 vectors were drawn at random. The table gives S(Q, E) in thousandths of fm² per meV and atom, averaged over ranges of Q in 1/Å. Empty rows are skipped. Below the optical modes the scattering comes from few of the vectors, and is the least sure. Warming fills the low modes, but its thermal factor also weakens every one-phonon line, so the warm spectrum can lie under the cold one at high energies.

| Energy (meV) | 20 K, Q 0 to 2 | 20 K, Q 2 to 4 | 20 K, Q 4 to 6 | 20 K, Q 6 to 8 | 20 K, Q 8 to 10 | 300 K, Q 2 to 10 |
| --- | --- | --- | --- | --- | --- | --- |
| 0.0 to 2.5 | 1.6 | 14.3 | 34.5 | 88.2 | 143.0 | 368.7 |
| 2.5 to 5.0 | 3.0 | 28.1 | 65.2 | 138.8 | 188.2 | 352.0 |
| 5.0 to 7.5 | 1.6 | 17.2 | 38.6 | 76.3 | 100.9 | 141.2 |
| 7.5 to 10.0 | 1.3 | 16.2 | 39.3 | 81.9 | 113.7 | 120.7 |
| 10.0 to 12.5 | 1.3 | 16.0 | 38.3 | 74.7 | 104.6 | 92.7 |
| 12.5 to 15.0 | 1.1 | 12.8 | 30.5 | 63.9 | 86.8 | 66.9 |
| 15.0 to 17.5 | 0.9 | 9.8 | 23.2 | 46.6 | 65.4 | 42.9 |
| 17.5 to 20.0 | 0.9 | 9.8 | 22.3 | 44.5 | 67.4 | 35.5 |
| 20.0 to 22.5 | 0.7 | 8.7 | 20.6 | 42.8 | 56.7 | 32.3 |
| 22.5 to 25.0 | 0.6 | 10.1 | 24.6 | 46.4 | 63.2 | 37.9 |
| 25.0 to 27.4 | 1.2 | 13.4 | 35.6 | 66.6 | 89.0 | 48.9 |
| 27.4 to 29.9 | 1.1 | 11.8 | 26.5 | 52.9 | 76.6 | 37.0 |
| 29.9 to 32.4 | 1.2 | 12.3 | 30.1 | 56.6 | 79.4 | 38.0 |
| 32.4 to 34.9 | 1.4 | 12.4 | 31.0 | 60.9 | 81.1 | 38.5 |
| 34.9 to 37.4 | 1.1 | 9.6 | 24.9 | 47.7 | 65.0 | 29.4 |
| 37.4 to 39.9 | 1.0 | 10.1 | 23.9 | 42.6 | 63.8 | 28.3 |
| 39.9 to 42.4 | 1.4 | 11.4 | 28.0 | 50.8 | 71.6 | 31.2 |
| 42.4 to 44.9 | 1.2 | 9.7 | 23.1 | 44.5 | 66.2 | 27.0 |
| 44.9 to 47.4 | 1.4 | 8.0 | 20.2 | 38.0 | 55.3 | 22.7 |
| 47.4 to 49.9 | 1.3 | 7.6 | 20.2 | 36.9 | 53.7 | 22.0 |
| 49.9 to 52.4 | 1.2 | 6.1 | 15.4 | 28.6 | 41.1 | 16.9 |
| 52.4 to 54.9 | 1.3 | 7.6 | 21.2 | 37.3 | 54.6 | 22.4 |
| 54.9 to 57.4 | 1.5 | 8.3 | 22.7 | 37.2 | 59.2 | 22.8 |
| 57.4 to 59.9 | 0.6 | 3.3 | 9.1 | 14.2 | 23.0 | 9.1 |
| 59.9 to 62.4 | 1.0 | 4.8 | 13.8 | 20.8 | 33.3 | 13.5 |
| 62.4 to 64.9 | 0.7 | 4.0 | 10.6 | 16.5 | 27.2 | 10.7 |
| 64.9 to 67.4 | 0.7 | 3.7 | 10.5 | 15.6 | 29.7 | 10.6 |
| 67.4 to 69.9 | 0.4 | 1.8 | 6.2 | 8.0 | 12.9 | 5.0 |
| 69.9 to 72.4 | 0.3 | 1.4 | 3.6 | 7.1 | 10.8 | 4.0 |
| 72.4 to 74.9 | 0.1 | 0.4 | 1.2 | 2.7 | 3.6 | 1.3 |
| 74.9 to 77.4 | 0.9 | 6.0 | 15.6 | 26.0 | 40.1 | 15.1 |
| 77.4 to 79.9 | 0.3 | 2.2 | 6.9 | 10.3 | 15.8 | 5.9 |
| 79.9 to 82.3 | 0.1 | 1.0 | 2.7 | 4.6 | 6.9 | 2.5 |
| 82.3 to 84.8 | 0.8 | 4.1 | 10.6 | 18.9 | 29.3 | 10.3 |
| 84.8 to 87.3 | 0.9 | 4.6 | 12.5 | 20.1 | 31.6 | 11.2 |
| 87.3 to 89.8 | 0.7 | 3.0 | 7.9 | 13.5 | 21.9 | 7.5 |
| 89.8 to 92.3 | 0.5 | 2.6 | 6.5 | 11.2 | 17.5 | 5.9 |
| 92.3 to 94.8 | 0.6 | 2.6 | 6.7 | 12.8 | 18.9 | 6.8 |
| 94.8 to 97.3 | 0.0 | 0.1 | 0.1 | 0.5 | 0.8 | 0.2 |

These are the peaks of the mean spectrum at 20 K. A peak is a bin, 1.25 meV wide, that stands over three combined standard errors above the dip between it and any higher one. The search starts after the first bin that lies wholly above 0.1 THz, and at most the ten highest are listed. The spectrum is highest at 3.1 meV, with S = 0.1204 ±0.0076, but that bin doesn't pass this test, so the table omits it.

| Energy (meV) | THz | S (fm² per meV and atom) | Standard error of S over ten batches of directions |
| --- | --- | --- | --- |
| 9.4 | 2.26 | 0.0742 | ±0.0010 |
| 16.8 | 4.07 | 0.0386 | ±0.0009 |
| 19.3 | 4.68 | 0.0491 | ±0.0015 |
| 25.6 | 6.18 | 0.0599 | ±0.0019 |
| 29.3 | 7.09 | 0.0521 | ±0.0009 |
| 38.1 | 9.20 | 0.0430 | ±0.0006 |
| 41.8 | 10.11 | 0.0436 | ±0.0006 |
| 44.3 | 10.71 | 0.0372 | ±0.0006 |
| 53.0 | 12.82 | 0.0358 | ±0.0006 |
| 55.5 | 13.43 | 0.0423 | ±0.0006 |

### Limits

As a test, six supercells were drawn from the harmonic phonons' own distribution of displacements, with zero-point motion. This is the rms force that the harmonic constants miss in them, as a share of the whole, at the first of 100, 300 and 600 K where it passes 40%. The test's supercell is smaller than the phonons', and has harmonic constants of its own. A large share need not shift an element's mean frequency much.

| T (K) | All atoms of ordering F3-1 | O | Mg | S | Sb |
| --- | --- | --- | --- | --- | --- |
| 600 | 34% | 33% | 39% | 45% | 28% |

| T (K) | All atoms of ordering F3-2 | O | Mg | S | Sb |
| --- | --- | --- | --- | --- | --- |
| 600 | 60% | 54% | 65% | 85% | 54% |

The bars cover the sampling alone. Incoherent scattering, absorption, scattering by several phonons and the modes' widths are left out, as is which Q and E an instrument can reach. With the force constants interpolated between the supercell's own wave vectors, ordering F3-2 has imaginary modes down to 0.26i THz, which are left out of any sum that meets them. At q = (0, 1/8, 0) in the conventional cell's reciprocal axes, interpolation gives 0.26i THz, and a supercell that holds that wave vector gives 0.25 THz. So that mode is an artefact of the interpolation. For S in ordering F3-1 45% of the rms force isn't harmonic at 600 K, so that element's motion is rough from there. In ordering F3-2 60% of the rms force at 600 K isn't harmonic, so its values at that temperature and above are rough. No separate long-range electric term is added to the phonons, so the splitting of longitudinal from transverse optical modes is missing at Γ and rough near it.

## Powder patterns and thermal motion of polymorph F3

DFT here is VASP in r²SCAN+rVV10.

The phonons here are calculated in the learned interatomic potential that was used for the structure search.

A powder pattern is how a laboratory would recognise the phase. The lines' places follow from the cell by Bragg's law, λ = 2d sin θ, and their strengths from the structure factor F = Σ f·exp(−2π² g·U·g)·exp(2πi g·r), summed over the atoms. Here g is the reciprocal vector of length 1/d, r an atom's place, U its tensor of mean square displacements, and f its scattering strength. For X-rays f starts at the atomic number and falls with sin θ/λ, and for neutrons it's a fixed length, which doesn't grow with the atomic number. Both come from standard tables for neutral, natural atoms. The wavelength is set to λ = 1.5406 Å (copper Kα₁) throughout.

Polymorph F3 is an ensemble of orderings. Patterns were simulated for ordering F3-1 (P1, 20 atoms) and ordering F3-2 (P1, 20 atoms), which stand for 93% and 7% of its weight at 300 K, each for itself and for any uncalculated orderings that are assigned to it. The drawn pattern is their sum with those weights. Each is a periodic ordering, so disorder within a crystal isn't included.

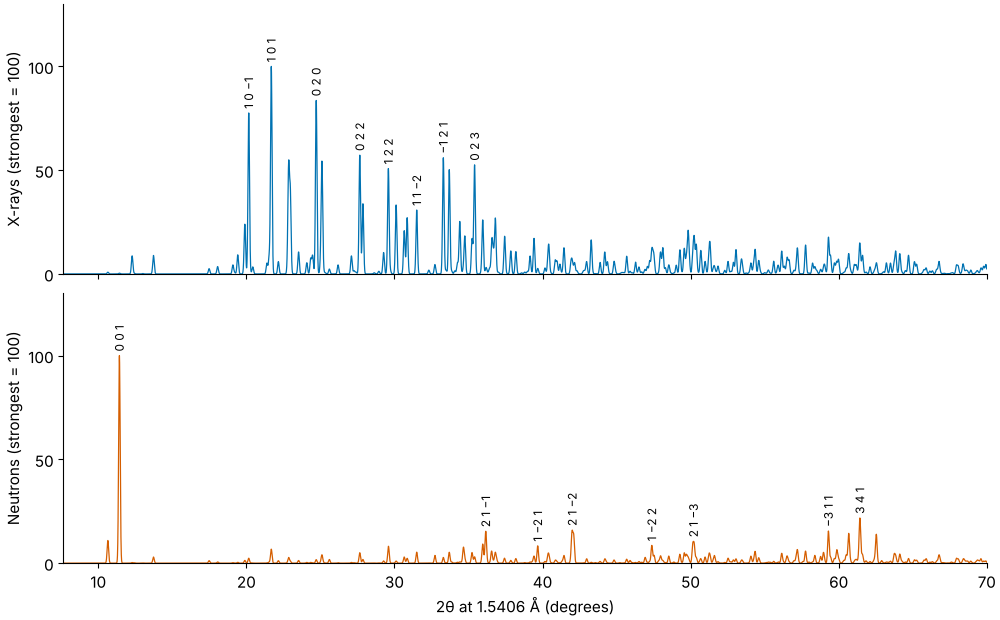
The calculated powder pattern of ordering F3-1 and ordering F3-2, added by their weights as separate crystallites, for X-rays (top) and neutrons (bottom). Lines are given a full width of 0.12°, and some strong peaks are labelled, in the conventional cell of ordering F3-1, by the reflection that adds the most at their top.

### Ordering F3-1

DFT's static cell, in P1, has a = 5.301, b = 7.949 and c = 8.178 Å, with α = 71.1°, β = 88.6° and γ = 72.8°. The thermal strain comes from the learned potential's phonons in twelve strained cells. To first order it is the elastic compliance times Σ E·γ/V, where E is a mode's energy with its zero-point part, γ its Grüneisen tensor and V the volume. At 300 K that gives 0.41%, 0.51% and 0.35% along a, b and c. The cell then has a = 5.323, b = 7.990 and c = 8.207 Å, with α = 71.1°, β = 88.5° and γ = 72.8°, which is 1.3% larger in volume. The fractional coordinates are left as DFT's.

#### Thermal motion

An atom of mass m has U = Σ E·e·e*/(m·ω²), averaged over the mesh's wave vectors and summed over the branches, where E is a mode's energy with its zero-point part and e the atom's part of its eigenvector. These come from the learned potential's harmonic phonons, on a mesh of 12×8×8. A finite mesh misses a little of the longest waves' motion. At 300 K the distinct sites have the following, in Å², with B = 8π²U for the mean.

| Element and Wyckoff letter | x | y | z | Least U | Middle | Greatest | Mean U | B |
| --- | --- | --- | --- | --- | --- | --- | --- | --- |
| O a | 0.7486 | 0.7628 | 0.3680 | 0.0062 | 0.0072 | 0.0114 | 0.0083 | 0.65 |
| O a | 0.1061 | 0.0006 | 0.3929 | 0.0066 | 0.0073 | 0.0122 | 0.0087 | 0.69 |
| O a | 0.2841 | 0.2687 | 0.6274 | 0.0067 | 0.0073 | 0.0150 | 0.0097 | 0.76 |
| O a | 0.2534 | 0.5981 | 0.3475 | 0.0060 | 0.0071 | 0.0121 | 0.0084 | 0.66 |
| O a | 0.4862 | 0.1939 | 0.3056 | 0.0069 | 0.0087 | 0.0154 | 0.0104 | 0.82 |
| O a | 0.5078 | 0.8448 | 0.6376 | 0.0070 | 0.0074 | 0.0098 | 0.0080 | 0.63 |
| O a | 0.9077 | 0.4189 | 0.3022 | 0.0071 | 0.0080 | 0.0150 | 0.0100 | 0.79 |
| O a | 0.6430 | 0.4673 | 0.6136 | 0.0058 | 0.0074 | 0.0122 | 0.0085 | 0.67 |
| O a | 0.7971 | 0.1184 | 0.6215 | 0.0063 | 0.0071 | 0.0140 | 0.0091 | 0.72 |
| Mg a | 0.3993 | 0.7391 | 0.4640 | 0.0053 | 0.0068 | 0.0138 | 0.0086 | 0.68 |
| Mg a | 0.7534 | 0.9607 | 0.4761 | 0.0051 | 0.0067 | 0.0136 | 0.0085 | 0.67 |
| Mg a | 0.5635 | 0.3640 | 0.4141 | 0.0062 | 0.0079 | 0.0120 | 0.0087 | 0.69 |
| Mg a | 0.9932 | 0.5002 | 0.5432 | 0.0060 | 0.0080 | 0.0159 | 0.0100 | 0.79 |
| Mg a | 0.1817 | 0.0484 | 0.6339 | 0.0061 | 0.0075 | 0.0171 | 0.0102 | 0.81 |
| S a | 0.0980 | 0.6354 | 0.7703 | 0.0074 | 0.0116 | 0.0310 | 0.0167 | 1.32 |
| S a | 0.3070 | 0.9163 | 0.9774 | 0.0092 | 0.0142 | 0.0253 | 0.0163 | 1.28 |
| Sb a | 0.1451 | 0.2170 | 0.2025 | 0.0064 | 0.0078 | 0.0087 | 0.0076 | 0.60 |
| Sb a | 0.5875 | 0.2335 | 0.7820 | 0.0066 | 0.0076 | 0.0089 | 0.0077 | 0.61 |
| Sb a | 0.5235 | 0.6586 | 0.8689 | 0.0078 | 0.0090 | 0.0135 | 0.0101 | 0.80 |
| Sb a | 0.9411 | 0.6961 | 0.1781 | 0.0065 | 0.0073 | 0.0085 | 0.0074 | 0.59 |

| T (K) | Mean U of O | Mean U of Mg | Mean U of S | Mean U of Sb |
| --- | --- | --- | --- | --- |
| 0 | 0.0032 | 0.0028 | 0.0037 | 0.0014 |
| 100 | 0.0044 | 0.0042 | 0.0065 | 0.0030 |
| 200 | 0.0066 | 0.0065 | 0.0113 | 0.0056 |
| 300 | 0.0090 | 0.0092 | 0.0165 | 0.0082 |
| 400 | 0.0116 | 0.0120 | 0.0217 | 0.0109 |
| 600 | 0.0169 | 0.0176 | 0.0323 | 0.0163 |
| 900 | 0.0250 | 0.0262 | 0.0483 | 0.0244 |

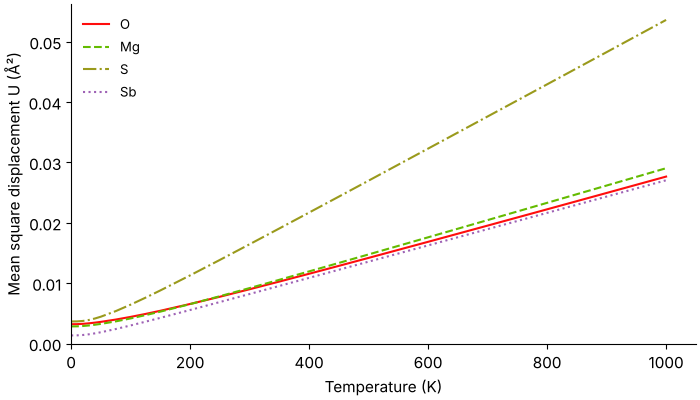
The harmonic mean square displacement along one direction in ordering F3-1, averaged over directions and over each element's atoms. What remains at 0 K is zero-point motion.

#### The strongest X-ray line, worked through

For 1 0 1, d = 4.0954 Å, so 2θ = 21.68° and sin θ/λ = 0.1221 per Å. Each element's sum is over its atoms in the calculated cell of 20, and holds their phases and thermal factors.

| Element | f (electrons) | Sum, real part | Imaginary part |
| --- | --- | --- | --- |
| O | 6.92 | −0.007 | 1.813 |
| Mg | 10.01 | 1.187 | −1.039 |
| S | 13.48 | 0.454 | 0.229 |
| Sb | 45.85 | −1.292 | 2.829 |

Adding f times each sum gives |F| = 141.1 electrons. The line's strength is |F|² times the number of equivalent reflections, 2, times the Lorentz and polarisation factor (1 + cos²2θ)/(sin²θ·cos θ) = 53.6. Neutrons have the same form without the factor 1 + cos²2θ.

#### Lines

From 2θ = 3.1° to 70°, 214 distinct reflections reach 1% of the strongest for X-rays or for neutrons. These are the 150 strongest. Reflections that overlap are listed apart.

| h k l | d (Å) | 2θ (°) | Equivalents | X-ray F (electrons) | X-ray strength (strongest = 100) | Neutron F (fm) | Neutron strength (strongest = 100) |
| --- | --- | --- | --- | --- | --- | --- | --- |
| 0 0 1 | 7.7380 | 11.43 | 2 | 4.4 | 0.4 | 43.8 | 100.0 |
| 0 1 0 | 7.1981 | 12.29 | 2 | 23.3 | 8.7 | 2.5 | 0.3 |
| 0 1 1 | 6.4453 | 13.73 | 2 | 26.4 | 8.9 | 9.0 | 2.9 |
| 0 1 −1 | 4.5677 | 19.42 | 2 | 38.3 | 9.2 | 4.8 | 0.4 |
| 1 1 1 | 4.4588 | 19.90 | 2 | 63.2 | 24.0 | 8.7 | 1.3 |
| 1 0 −1 | 4.4010 | 20.16 | 2 | 115.3 | 77.6 | 11.8 | 2.4 |
| 1 0 1 | 4.0954 | 21.68 | 2 | 141.1 | 100.0 | 21.4 | 6.7 |
| 0 1 2 | 4.0082 | 22.16 | 2 | 35.2 | 5.9 | 9.2 | 1.2 |
| 1 1 −1 | 3.8876 | 22.86 | 2 | 104.7 | 49.3 | 13.9 | 2.6 |
| 0 0 2 | 3.8690 | 22.97 | 2 | 92.3 | 37.9 | 8.0 | 0.8 |
| 0 2 1 | 3.7785 | 23.53 | 2 | 50.0 | 10.6 | 10.1 | 1.3 |
| 1 −1 0 | 3.6534 | 24.34 | 2 | 43.0 | 7.3 | 5.4 | 0.3 |
| −1 1 1 | 3.6347 | 24.47 | 2 | 47.4 | 8.8 | 3.8 | 0.2 |
| 0 2 0 | 3.5991 | 24.72 | 2 | 148.0 | 83.7 | 12.1 | 1.7 |
| 1 2 1 | 3.5449 | 25.10 | 2 | 116.3 | 50.0 | 18.2 | 3.7 |
| 1 1 2 | 3.2885 | 27.09 | 2 | 52.6 | 8.7 | 5.9 | 0.3 |
| 0 2 2 | 3.2227 | 27.66 | 2 | 137.9 | 57.3 | 23.3 | 5.0 |
| 1 0 −2 | 3.1987 | 27.87 | 2 | 106.8 | 33.8 | 13.9 | 1.8 |
| 1 −1 1 | 3.0493 | 29.26 | 2 | 59.7 | 9.5 | 10.8 | 1.0 |
| 1 2 2 | 3.0176 | 29.58 | 2 | 89.3 | 20.8 | 8.1 | 0.5 |
| −1 1 2 | 3.0169 | 29.59 | 2 | 64.3 | 10.8 | 14.1 | 1.6 |
| 0 1 −2 | 3.0156 | 29.60 | 2 | 87.5 | 20.0 | 27.2 | 6.0 |
| 1 0 2 | 2.9654 | 30.11 | 2 | 115.1 | 33.3 | 11.3 | 1.0 |
| 0 2 −1 | 2.9141 | 30.66 | 2 | 87.8 | 18.7 | 18.9 | 2.7 |
| 1 2 −1 | 2.8952 | 30.86 | 2 | 103.4 | 25.5 | 17.1 | 2.2 |
| 1 1 −2 | 2.8375 | 31.50 | 2 | 116.3 | 30.8 | 27.0 | 5.3 |
| 0 1 3 | 2.7336 | 32.73 | 2 | 36.4 | 2.8 | 22.9 | 3.5 |
| −1 2 1 | 2.6884 | 33.30 | 2 | 166.4 | 56.0 | 20.5 | 2.8 |
| 2 1 0 | 2.6573 | 33.70 | 2 | 159.7 | 50.3 | 28.6 | 5.2 |
| 1 3 1 | 2.6042 | 34.41 | 2 | 115.7 | 25.2 | 9.5 | 0.6 |
| 1 −2 0 | 2.5862 | 34.66 | 2 | 35.7 | 2.4 | 34.9 | 7.4 |
| 0 0 3 | 2.5793 | 34.75 | 2 | 98.6 | 17.9 | 17.1 | 1.8 |
| 2 1 1 | 2.5451 | 35.23 | 2 | 83.2 | 12.4 | 28.0 | 4.6 |
| 0 3 1 | 2.5432 | 35.26 | 2 | 44.6 | 3.6 | 8.4 | 0.4 |
| 2 0 0 | 2.5343 | 35.39 | 2 | 93.9 | 15.6 | 11.2 | 0.7 |
| 0 2 3 | 2.5324 | 35.42 | 2 | 147.5 | 38.4 | 20.2 | 2.4 |
| −1 2 2 | 2.4953 | 35.96 | 2 | 121.4 | 25.2 | 38.4 | 8.4 |
| 2 1 −1 | 2.4826 | 36.15 | 2 | 9.2 | 0.1 | 40.1 | 9.0 |
| 1 3 0 | 2.4803 | 36.19 | 2 | 41.2 | 2.9 | 35.6 | 7.1 |
| 1 3 2 | 2.4561 | 36.56 | 2 | 60.1 | 6.0 | 30.5 | 5.1 |
| 2 2 0 | 2.4535 | 36.60 | 2 | 83.1 | 11.4 | 12.1 | 0.8 |
| 2 2 1 | 2.4473 | 36.69 | 2 | 72.3 | 8.5 | 11.3 | 0.7 |
| 1 1 3 | 2.4394 | 36.81 | 2 | 126.7 | 26.1 | 29.7 | 4.8 |
| 1 2 3 | 2.4010 | 37.42 | 2 | 61.2 | 5.9 | 18.9 | 1.9 |
| 1 −1 2 | 2.4003 | 37.44 | 2 | 56.2 | 4.9 | 9.3 | 0.5 |
| 0 3 0 | 2.3994 | 37.45 | 2 | 70.6 | 7.8 | 3.8 | 0.1 |
| 1 0 −3 | 2.3753 | 37.85 | 2 | 66.2 | 6.7 | 13.9 | 1.0 |
| −1 1 3 | 2.3739 | 37.87 | 2 | 54.9 | 4.6 | 7.9 | 0.3 |
| 2 0 1 | 2.3544 | 38.19 | 2 | 81.7 | 10.0 | 20.2 | 2.1 |
| 1 2 −2 | 2.2986 | 39.16 | 2 | 78.0 | 8.6 | 10.9 | 0.6 |
| 0 2 −2 | 2.2838 | 39.42 | 2 | 110.8 | 17.2 | 26.5 | 3.4 |
| 1 −2 1 | 2.2700 | 39.67 | 2 | 42.9 | 2.5 | 41.9 | 8.3 |
| 2 1 2 | 2.2330 | 40.36 | 2 | 63.4 | 5.3 | 25.5 | 3.0 |
| 2 2 2 | 2.2294 | 40.43 | 2 | 91.4 | 11.0 | 25.6 | 3.0 |
| 0 1 −3 | 2.2065 | 40.87 | 2 | 52.4 | 3.5 | 5.8 | 0.1 |
| 2 0 −2 | 2.2005 | 40.98 | 2 | 67.0 | 5.7 | 10.1 | 0.5 |
| 2 −1 0 | 2.1906 | 41.18 | 2 | 61.0 | 4.7 | 7.2 | 0.2 |
| 1 3 −1 | 2.1768 | 41.45 | 2 | 100.1 | 12.5 | 28.8 | 3.6 |
| 1 1 −3 | 2.1535 | 41.92 | 2 | 62.3 | 4.7 | 17.6 | 1.3 |
| 2 1 −2 | 2.1502 | 41.98 | 2 | 30.5 | 1.1 | 47.5 | 9.7 |
| 0 3 3 | 2.1484 | 42.02 | 2 | 50.3 | 3.1 | 31.0 | 4.1 |
| 1 3 3 | 2.1443 | 42.11 | 2 | 30.4 | 1.1 | 53.2 | 12.1 |
| 2 3 1 | 2.1410 | 42.17 | 2 | 57.7 | 4.0 | 8.0 | 0.3 |
| 0 3 −1 | 2.1026 | 42.98 | 2 | 67.1 | 5.2 | 22.6 | 2.1 |
| 2 3 0 | 2.0886 | 43.28 | 2 | 120.0 | 16.3 | 10.0 | 0.4 |
| −2 1 2 | 2.0613 | 43.89 | 2 | 68.2 | 5.1 | 12.1 | 0.6 |
| 2 0 2 | 2.0477 | 44.19 | 2 | 90.4 | 8.8 | 16.1 | 1.0 |
| 2 3 2 | 2.0393 | 44.39 | 2 | 72.1 | 5.6 | 5.1 | 0.1 |
| 2 −1 1 | 2.0203 | 44.83 | 2 | 74.0 | 5.7 | 19.8 | 1.5 |
| 1 4 1 | 1.9844 | 45.68 | 2 | 92.0 | 8.5 | 22.5 | 1.9 |
| 1 4 2 | 1.9600 | 46.28 | 2 | 71.4 | 5.0 | 5.1 | 0.1 |
| 1 −3 0 | 1.9510 | 46.51 | 2 | 57.9 | 3.2 | 14.3 | 0.7 |
| 2 2 3 | 1.9287 | 47.08 | 2 | 61.7 | 3.6 | 10.6 | 0.4 |
| 1 2 4 | 1.9227 | 47.24 | 2 | 81.8 | 6.2 | 14.6 | 0.7 |
| 1 −2 2 | 1.9173 | 47.38 | 2 | 105.0 | 10.2 | 48.1 | 8.1 |
| 1 −1 3 | 1.9139 | 47.47 | 2 | 80.9 | 6.0 | 8.2 | 0.2 |
| 2 3 −1 | 1.9113 | 47.53 | 2 | 76.4 | 5.4 | 31.7 | 3.5 |
| −1 1 4 | 1.8951 | 47.97 | 2 | 101.4 | 9.2 | 30.0 | 3.1 |
| 2 1 3 | 1.8894 | 48.12 | 2 | 70.9 | 4.5 | 13.2 | 0.6 |
| 0 4 2 | 1.8892 | 48.12 | 2 | 94.3 | 7.9 | 12.7 | 0.5 |
| 2 0 −3 | 1.8830 | 48.29 | 2 | 58.0 | 3.0 | 8.8 | 0.3 |
| −2 2 1 | 1.8747 | 48.52 | 2 | 67.8 | 4.0 | 31.7 | 3.4 |
| 1 0 −4 | 1.8565 | 49.03 | 2 | 70.3 | 4.2 | 2.0 | 0.0 |
| 1 3 −2 | 1.8476 | 49.28 | 2 | 104.4 | 9.2 | 28.2 | 2.6 |
| 2 3 3 | 1.8375 | 49.57 | 2 | 120.1 | 12.0 | 38.9 | 4.9 |
| 0 3 4 | 1.8326 | 49.71 | 2 | 90.1 | 6.7 | 34.3 | 3.8 |
| −2 1 3 | 1.8290 | 49.82 | 2 | 118.3 | 11.5 | 26.9 | 2.3 |
| 0 2 −3 | 1.8285 | 49.83 | 2 | 83.7 | 5.8 | 5.2 | 0.1 |
| 2 −2 0 | 1.8267 | 49.88 | 2 | 79.4 | 5.2 | 14.2 | 0.6 |
| 1 3 4 | 1.8179 | 50.14 | 2 | 73.7 | 4.4 | 48.4 | 7.4 |
| −2 2 2 | 1.8173 | 50.16 | 2 | 75.6 | 4.6 | 17.9 | 1.0 |
| 2 1 −3 | 1.8145 | 50.24 | 2 | 141.5 | 16.2 | 51.5 | 8.4 |
| −1 2 4 | 1.8098 | 50.38 | 2 | 131.8 | 14.0 | 29.0 | 2.6 |
| 0 4 0 | 1.7995 | 50.69 | 2 | 118.6 | 11.1 | 25.3 | 2.0 |
| 0 3 −2 | 1.7901 | 50.98 | 2 | 83.0 | 5.4 | 30.3 | 2.8 |
| 2 −1 2 | 1.7816 | 51.23 | 2 | 102.5 | 8.1 | 34.9 | 3.7 |
| 0 4 3 | 1.7790 | 51.31 | 2 | 123.5 | 11.7 | 30.8 | 2.9 |
| 1 0 4 | 1.7619 | 51.85 | 2 | 70.7 | 3.8 | 15.1 | 0.7 |
| 2 0 3 | 1.7408 | 52.53 | 2 | 88.3 | 5.7 | 27.4 | 2.2 |
| 0 1 −4 | 1.7297 | 52.89 | 2 | 86.8 | 5.4 | 22.9 | 1.5 |
| 3 1 −1 | 1.7247 | 53.06 | 2 | 84.0 | 5.0 | 16.7 | 0.8 |
| 3 1 1 | 1.7244 | 53.07 | 2 | 97.3 | 6.8 | 21.1 | 1.3 |
| 1 1 −4 | 1.7138 | 53.42 | 2 | 91.6 | 5.9 | 18.8 | 1.0 |
| 2 −2 1 | 1.6946 | 54.07 | 2 | 80.4 | 4.4 | 31.5 | 2.8 |
| 3 0 0 | 1.6895 | 54.25 | 2 | 74.3 | 3.8 | 17.5 | 0.8 |
| 2 3 −2 | 1.6864 | 54.36 | 2 | 125.6 | 10.7 | 42.4 | 5.0 |
| −2 2 3 | 1.6797 | 54.59 | 2 | 92.7 | 5.8 | 29.6 | 2.4 |
| 3 3 1 | 1.6514 | 55.61 | 2 | 97.6 | 6.1 | 18.1 | 0.9 |
| 0 4 −1 | 1.6369 | 56.15 | 2 | 82.4 | 4.3 | 32.3 | 2.7 |
| 1 4 4 | 1.6367 | 56.15 | 2 | 100.8 | 6.4 | 25.1 | 1.7 |
| 0 2 5 | 1.6321 | 56.33 | 2 | 72.9 | 3.3 | 0.9 | 0.0 |
| −1 4 2 | 1.6268 | 56.53 | 2 | 100.3 | 6.2 | 31.5 | 2.6 |
| −1 4 1 | 1.6233 | 56.66 | 2 | 92.6 | 5.3 | 11.7 | 0.4 |
| 3 1 −2 | 1.6091 | 57.20 | 2 | 116.4 | 8.2 | 39.8 | 4.0 |
| 3 1 2 | 1.6086 | 57.22 | 2 | 80.6 | 3.9 | 28.3 | 2.0 |
| 2 1 4 | 1.5950 | 57.76 | 2 | 112.8 | 7.5 | 40.9 | 4.2 |
| 1 5 2 | 1.5942 | 57.79 | 2 | 74.7 | 3.3 | 16.2 | 0.7 |
| 1 5 1 | 1.5831 | 58.23 | 2 | 93.6 | 5.1 | 14.2 | 0.5 |
| 1 2 5 | 1.5793 | 58.39 | 2 | 77.1 | 3.4 | 38.8 | 3.7 |
| 1 3 −3 | 1.5651 | 58.97 | 2 | 57.4 | 1.9 | 43.8 | 4.7 |
| −3 1 1 | 1.5570 | 59.30 | 2 | 165.2 | 15.1 | 78.8 | 15.0 |
| 3 3 −1 | 1.5536 | 59.45 | 2 | 119.2 | 7.8 | 26.1 | 1.6 |
| 0 0 5 | 1.5476 | 59.70 | 2 | 84.5 | 3.9 | 26.6 | 1.7 |
| 1 1 5 | 1.5442 | 59.85 | 2 | 87.0 | 4.1 | 16.8 | 0.7 |
| 3 −1 0 | 1.5436 | 59.87 | 2 | 55.2 | 1.7 | 48.6 | 5.6 |
| 1 3 5 | 1.5410 | 59.98 | 2 | 104.4 | 5.9 | 29.0 | 2.0 |
| −1 2 5 | 1.5290 | 60.50 | 2 | 65.5 | 2.3 | 36.5 | 3.1 |
| 0 5 2 | 1.5250 | 60.68 | 2 | 105.7 | 5.9 | 70.3 | 11.5 |
| 2 5 2 | 1.5166 | 61.05 | 2 | 85.6 | 3.8 | 8.5 | 0.2 |
| 2 4 4 | 1.5088 | 61.40 | 2 | 96.6 | 4.8 | 24.9 | 1.4 |
| −2 2 4 | 1.5084 | 61.42 | 2 | 56.5 | 1.6 | 44.4 | 4.5 |
| 0 5 1 | 1.5083 | 61.42 | 2 | 59.0 | 1.8 | 39.0 | 3.5 |
| 3 4 1 | 1.5079 | 61.44 | 2 | 100.9 | 5.2 | 72.3 | 12.0 |
| 3 2 3 | 1.5040 | 61.62 | 2 | 125.4 | 8.0 | 38.1 | 3.3 |
| −2 3 3 | 1.4931 | 62.11 | 2 | 79.6 | 3.2 | 17.0 | 0.6 |
| 0 5 3 | 1.4843 | 62.52 | 2 | 37.0 | 0.7 | 44.2 | 4.4 |
| 3 4 2 | 1.4839 | 62.55 | 2 | 89.8 | 4.0 | 64.7 | 9.3 |
| 2 3 −3 | 1.4697 | 63.22 | 2 | 102.5 | 5.1 | 14.8 | 0.5 |
| 2 5 3 | 1.4639 | 63.50 | 2 | 101.7 | 4.9 | 18.8 | 0.8 |
| 3 1 3 | 1.4586 | 63.76 | 2 | 66.7 | 2.1 | 36.9 | 2.9 |
| 2 5 0 | 1.4567 | 63.85 | 2 | 145.9 | 10.0 | 35.3 | 2.7 |
| −1 4 4 | 1.4512 | 64.12 | 2 | 142.4 | 9.5 | 44.3 | 4.2 |
| 1 −4 1 | 1.4390 | 64.73 | 2 | 94.3 | 4.1 | 23.0 | 1.1 |
| 3 3 −2 | 1.4312 | 65.12 | 2 | 92.5 | 3.9 | 26.0 | 1.4 |
| 2 −3 1 | 1.4285 | 65.26 | 2 | 97.4 | 4.3 | 25.2 | 1.3 |
| 1 5 −1 | 1.3999 | 66.77 | 2 | 111.5 | 5.3 | 40.9 | 3.4 |
| −2 1 5 | 1.3784 | 67.95 | 2 | 98.1 | 4.0 | 33.5 | 2.2 |
| 1 −3 3 | 1.3705 | 68.39 | 2 | 93.1 | 3.5 | 22.0 | 1.0 |
| 3 5 1 | 1.3466 | 69.78 | 2 | 94.5 | 3.5 | 22.3 | 1.0 |
| −2 4 2 | 1.3442 | 69.93 | 2 | 92.8 | 3.4 | 22.8 | 1.0 |

### Ordering F3-2

DFT's static cell, in P1, has a = 5.210, b = 8.105 and c = 8.883 Å, with α = 108.7°, β = 93.3° and γ = 108.3°. The thermal strain comes from the learned potential's phonons in twelve strained cells. To first order it is the elastic compliance times Σ E·γ/V, where E is a mode's energy with its zero-point part, γ its Grüneisen tensor and V the volume. At 300 K that gives 0.70%, −0.82% and 1.05% along a, b and c. The cell then has a = 5.247, b = 8.039 and c = 8.977 Å, with α = 109.3°, β = 94.5° and γ = 107.5°, which is 0.6% larger in volume. The fractional coordinates are left as DFT's.

#### Thermal motion

An atom of mass m has U = Σ E·e·e*/(m·ω²), averaged over the mesh's wave vectors and summed over the branches, where E is a mode's energy with its zero-point part and e the atom's part of its eigenvector. These come from the learned potential's harmonic phonons, on a mesh of 12×8×8. A finite mesh misses a little of the longest waves' motion. At 300 K the distinct sites have the following, in Å², with B = 8π²U for the mean.

| Element and Wyckoff letter | x | y | z | Least U | Middle | Greatest | Mean U | B |
| --- | --- | --- | --- | --- | --- | --- | --- | --- |
| O a | 0.2892 | 0.7683 | 0.6106 | 0.0069 | 0.0095 | 0.0177 | 0.0114 | 0.90 |
| O a | 0.9384 | 0.9760 | 0.6543 | 0.0090 | 0.0123 | 0.0456 | 0.0223 | 1.76 |
| O a | 0.6705 | 0.2801 | 0.3413 | 0.0074 | 0.0083 | 0.0247 | 0.0135 | 1.07 |
| O a | 0.7723 | 0.5907 | 0.6244 | 0.0070 | 0.0100 | 0.0154 | 0.0108 | 0.85 |
| O a | 0.5819 | 0.1566 | 0.5985 | 0.0089 | 0.0091 | 0.0307 | 0.0162 | 1.28 |
| O a | 0.8746 | 0.6967 | 0.3432 | 0.0074 | 0.0084 | 0.0152 | 0.0104 | 0.82 |
| O a | 0.4766 | 0.8313 | 0.3497 | 0.0076 | 0.0091 | 0.0174 | 0.0114 | 0.90 |
| O a | 0.3052 | 0.4563 | 0.3823 | 0.0067 | 0.0084 | 0.0190 | 0.0114 | 0.90 |
| O a | 0.1476 | 0.1184 | 0.3916 | 0.0068 | 0.0075 | 0.0160 | 0.0101 | 0.80 |
| Mg a | 0.6114 | 0.7326 | 0.5182 | 0.0059 | 0.0077 | 0.0164 | 0.0100 | 0.79 |
| Mg a | 0.2081 | 0.9288 | 0.4844 | 0.0062 | 0.0063 | 0.0186 | 0.0104 | 0.82 |
| Mg a | 0.4609 | 0.3530 | 0.5595 | 0.0071 | 0.0096 | 0.0185 | 0.0117 | 0.93 |
| Mg a | 0.9809 | 0.5256 | 0.4283 | 0.0061 | 0.0074 | 0.0161 | 0.0099 | 0.78 |
| Mg a | 0.7509 | 0.0787 | 0.3861 | 0.0066 | 0.0075 | 0.0536 | 0.0226 | 1.78 |
| S a | 0.1995 | 0.4464 | 0.7840 | 0.0108 | 0.0172 | 0.0212 | 0.0164 | 1.29 |
| S a | 0.7161 | 0.8924 | 0.0521 | 0.0111 | 0.0161 | 0.0279 | 0.0184 | 1.45 |
| Sb a | 0.8162 | 0.1715 | 0.7861 | 0.0092 | 0.0112 | 0.0155 | 0.0120 | 0.95 |
| Sb a | 0.2980 | 0.2179 | 0.2221 | 0.0075 | 0.0114 | 0.0133 | 0.0107 | 0.85 |
| Sb a | 0.5734 | 0.6565 | 0.1677 | 0.0094 | 0.0106 | 0.0152 | 0.0117 | 0.93 |
| Sb a | 0.0991 | 0.7529 | 0.7922 | 0.0079 | 0.0108 | 0.0420 | 0.0202 | 1.60 |

| T (K) | Mean U of O | Mean U of Mg | Mean U of S | Mean U of Sb |
| --- | --- | --- | --- | --- |
| 0 | 0.0034 | 0.0029 | 0.0035 | 0.0016 |
| 100 | 0.0058 | 0.0054 | 0.0067 | 0.0048 |
| 200 | 0.0093 | 0.0090 | 0.0119 | 0.0092 |
| 300 | 0.0130 | 0.0129 | 0.0174 | 0.0137 |
| 400 | 0.0170 | 0.0169 | 0.0229 | 0.0182 |
| 600 | 0.0250 | 0.0250 | 0.0341 | 0.0272 |
| 900 | 0.0371 | 0.0373 | 0.0510 | 0.0407 |

#### The strongest X-ray line, worked through

For −1 1 1, d = 4.1224 Å, so 2θ = 21.54° and sin θ/λ = 0.1213 per Å. Each element's sum is over its atoms in the calculated cell of 20, and holds their phases and thermal factors.

| Element | f (electrons) | Sum, real part | Imaginary part |
| --- | --- | --- | --- |
| O | 6.93 | −0.434 | 0.962 |
| Mg | 10.03 | −0.540 | −0.640 |
| S | 13.50 | 1.090 | 1.149 |
| Sb | 45.90 | 0.315 | 2.843 |

Adding f times each sum gives |F| = 147.7 electrons. The line's strength is |F|² times the number of equivalent reflections, 2, times the Lorentz and polarisation factor (1 + cos²2θ)/(sin²θ·cos θ) = 54.4. Neutrons have the same form without the factor 1 + cos²2θ.

#### Lines

From 2θ = 3.1° to 70°, 220 distinct reflections reach 1% of the strongest for X-rays or for neutrons. These are the 150 strongest. Reflections that overlap are listed apart.

| h k l | d (Å) | 2θ (°) | Equivalents | X-ray F (electrons) | X-ray strength (strongest = 100) | Neutron F (fm) | Neutron strength (strongest = 100) |
| --- | --- | --- | --- | --- | --- | --- | --- |
| 0 0 1 | 8.3028 | 10.65 | 2 | 23.4 | 10.6 | 50.2 | 100.0 |
| 0 1 0 | 7.1148 | 12.43 | 2 | 15.1 | 3.2 | 7.7 | 1.7 |
| 1 −1 0 | 4.9129 | 18.04 | 2 | 35.7 | 8.4 | 5.3 | 0.4 |
| 1 0 −1 | 4.6455 | 19.09 | 2 | 95.5 | 53.7 | 13.0 | 2.1 |
| 0 1 1 | 4.6181 | 19.20 | 2 | 37.3 | 8.1 | 5.6 | 0.4 |
| 0 1 −2 | 4.3635 | 20.34 | 2 | 29.3 | 4.4 | 9.7 | 1.0 |
| 1 −1 1 | 4.3424 | 20.44 | 2 | 90.3 | 41.7 | 5.7 | 0.4 |
| 0 0 2 | 4.1514 | 21.39 | 2 | 117.6 | 64.3 | 9.3 | 0.9 |
| −1 1 1 | 4.1224 | 21.54 | 2 | 147.7 | 100.0 | 21.3 | 4.5 |
| 1 0 1 | 3.8988 | 22.79 | 2 | 114.6 | 53.5 | 13.4 | 1.6 |
| 1 1 −1 | 3.6925 | 24.08 | 2 | 136.3 | 67.5 | 20.3 | 3.3 |
| 0 2 0 | 3.5574 | 25.01 | 2 | 135.8 | 61.8 | 19.5 | 2.8 |
| 1 −2 1 | 3.5403 | 25.13 | 2 | 120.9 | 48.5 | 17.3 | 2.2 |
| 1 0 −2 | 3.5326 | 25.19 | 2 | 64.9 | 13.9 | 20.2 | 3.0 |
| 1 −2 0 | 3.5176 | 25.30 | 2 | 43.7 | 6.3 | 6.0 | 0.3 |
| 1 1 0 | 3.5095 | 25.36 | 2 | 27.9 | 2.5 | 7.6 | 0.4 |
| 0 2 −2 | 3.3996 | 26.19 | 2 | 133.5 | 54.2 | 17.6 | 2.1 |
| 1 −1 2 | 3.2678 | 27.27 | 2 | 83.0 | 19.2 | 16.8 | 1.8 |
| 1 1 −2 | 3.2529 | 27.40 | 2 | 63.9 | 11.3 | 3.5 | 0.1 |
| 0 1 2 | 3.1153 | 28.63 | 2 | 53.2 | 7.1 | 10.3 | 0.6 |
| −1 1 2 | 3.0821 | 28.95 | 2 | 81.2 | 16.2 | 13.0 | 0.9 |
| 1 −2 2 | 3.0462 | 29.30 | 2 | 71.9 | 12.4 | 13.5 | 1.0 |
| −1 2 1 | 3.0034 | 29.72 | 2 | 89.5 | 18.6 | 8.4 | 0.4 |
| 1 1 1 | 2.9105 | 30.69 | 2 | 126.5 | 34.7 | 23.8 | 2.8 |
| 0 2 1 | 2.9015 | 30.79 | 2 | 53.8 | 6.3 | 7.2 | 0.3 |
| 1 0 2 | 2.8985 | 30.82 | 2 | 102.4 | 22.6 | 14.8 | 1.1 |
| 0 0 3 | 2.7676 | 32.32 | 2 | 108.5 | 22.8 | 13.2 | 0.8 |
| 0 2 −3 | 2.7339 | 32.73 | 2 | 107.7 | 21.9 | 20.2 | 1.8 |
| 1 2 −1 | 2.6740 | 33.49 | 2 | 110.2 | 21.8 | 20.9 | 1.9 |
| 1 0 −3 | 2.6450 | 33.86 | 2 | 96.8 | 16.5 | 35.5 | 5.3 |
| 1 1 −3 | 2.6290 | 34.08 | 2 | 103.1 | 18.4 | 11.6 | 0.6 |
| 1 −3 1 | 2.6167 | 34.24 | 2 | 117.4 | 23.6 | 25.5 | 2.7 |
| 2 −1 0 | 2.6151 | 34.26 | 2 | 159.7 | 43.6 | 17.6 | 1.3 |
| 1 2 −2 | 2.5959 | 34.52 | 2 | 69.7 | 8.2 | 28.8 | 3.4 |
| 0 3 −1 | 2.5449 | 35.24 | 2 | 99.8 | 16.0 | 12.5 | 0.6 |
| 1 −3 0 | 2.5023 | 35.86 | 2 | 61.2 | 5.8 | 17.4 | 1.1 |
| 0 3 −2 | 2.4997 | 35.90 | 2 | 64.1 | 6.4 | 19.5 | 1.4 |
| 1 2 0 | 2.4974 | 35.93 | 2 | 71.8 | 8.0 | 42.3 | 6.7 |
| 1 −3 2 | 2.4891 | 36.05 | 2 | 41.5 | 2.6 | 39.6 | 5.8 |
| 1 −1 3 | 2.4748 | 36.27 | 2 | 66.5 | 6.7 | 13.3 | 0.7 |
| 1 −2 3 | 2.4636 | 36.44 | 2 | 104.5 | 16.3 | 20.3 | 1.5 |
| 2 0 0 | 2.4527 | 36.61 | 2 | 55.1 | 4.5 | 14.9 | 0.8 |
| 2 −1 1 | 2.4431 | 36.76 | 2 | 70.6 | 7.3 | 35.6 | 4.6 |
| −1 2 2 | 2.4260 | 37.03 | 2 | 82.9 | 9.9 | 10.3 | 0.4 |
| 2 −2 1 | 2.3944 | 37.53 | 2 | 42.8 | 2.6 | 8.1 | 0.2 |
| −1 1 3 | 2.3524 | 38.23 | 2 | 95.5 | 12.3 | 21.8 | 1.6 |
| 1 1 2 | 2.3318 | 38.58 | 2 | 70.8 | 6.6 | 13.7 | 0.6 |
| 2 0 −2 | 2.3227 | 38.74 | 2 | 43.6 | 2.5 | 3.6 | 0.0 |
| 1 2 −3 | 2.3191 | 38.80 | 2 | 48.8 | 3.1 | 26.0 | 2.2 |
| −2 2 1 | 2.3184 | 38.81 | 2 | 73.2 | 7.0 | 5.9 | 0.1 |
| 0 2 2 | 2.3090 | 38.98 | 2 | 104.5 | 14.1 | 17.1 | 0.9 |
| 0 1 3 | 2.3051 | 39.04 | 2 | 58.0 | 4.3 | 7.7 | 0.2 |
| −2 1 2 | 2.2905 | 39.30 | 2 | 44.8 | 2.5 | 42.2 | 5.7 |
| 0 3 −3 | 2.2664 | 39.74 | 2 | 52.7 | 3.4 | 15.4 | 0.7 |
| 1 0 3 | 2.2289 | 40.44 | 2 | 67.6 | 5.4 | 9.0 | 0.2 |
| −1 3 1 | 2.2229 | 40.55 | 2 | 72.3 | 6.2 | 28.1 | 2.4 |
| 1 −3 3 | 2.2045 | 40.90 | 2 | 69.5 | 5.6 | 50.9 | 7.7 |
| 1 2 1 | 2.1831 | 41.32 | 2 | 22.9 | 0.6 | 49.7 | 7.2 |
| 0 2 −4 | 2.1818 | 41.35 | 2 | 89.9 | 9.1 | 21.5 | 1.3 |
| 2 −1 2 | 2.1424 | 42.15 | 2 | 106.2 | 12.2 | 22.3 | 1.4 |
| 2 1 −2 | 2.1339 | 42.32 | 2 | 132.4 | 18.8 | 15.3 | 0.7 |
| 1 1 −4 | 2.1135 | 42.75 | 2 | 118.5 | 14.7 | 20.6 | 1.2 |
| 2 −3 0 | 2.1094 | 42.84 | 2 | 116.7 | 14.2 | 13.4 | 0.5 |
| 2 1 0 | 2.1047 | 42.94 | 2 | 114.8 | 13.7 | 5.0 | 0.1 |
| 0 3 1 | 2.0843 | 43.38 | 2 | 77.8 | 6.1 | 12.4 | 0.4 |
| −2 2 2 | 2.0612 | 43.89 | 2 | 76.2 | 5.7 | 25.2 | 1.7 |
| 1 3 −1 | 2.0167 | 44.91 | 2 | 104.2 | 10.2 | 16.1 | 0.7 |
| 2 −3 2 | 2.0167 | 44.91 | 2 | 84.8 | 6.7 | 11.1 | 0.3 |
| 1 −2 4 | 1.9969 | 45.38 | 2 | 84.9 | 6.6 | 5.0 | 0.1 |
| 1 −4 1 | 1.9927 | 45.48 | 2 | 82.1 | 6.2 | 22.1 | 1.2 |
| 1 2 −4 | 1.9901 | 45.54 | 2 | 54.7 | 2.7 | 7.2 | 0.1 |
| −2 1 3 | 1.9752 | 45.91 | 2 | 133.7 | 16.0 | 69.2 | 11.6 |
| −2 3 1 | 1.9699 | 46.04 | 2 | 58.5 | 3.0 | 27.0 | 1.8 |
| −1 2 3 | 1.9688 | 46.06 | 2 | 63.8 | 3.6 | 12.9 | 0.4 |
| 2 1 −3 | 1.9609 | 46.26 | 2 | 107.0 | 10.1 | 31.1 | 2.3 |
| 1 −1 4 | 1.9540 | 46.43 | 2 | 58.1 | 2.9 | 12.6 | 0.4 |
| 1 3 −3 | 1.9364 | 46.88 | 2 | 106.7 | 9.7 | 12.9 | 0.4 |
| 2 1 1 | 1.9163 | 47.40 | 2 | 96.9 | 7.8 | 42.5 | 4.2 |
| 0 4 −2 | 1.9137 | 47.47 | 2 | 110.8 | 10.2 | 19.3 | 0.9 |
| −1 3 2 | 1.9102 | 47.56 | 2 | 76.9 | 4.9 | 15.2 | 0.5 |
| 1 −4 0 | 1.8962 | 47.94 | 2 | 74.3 | 4.5 | 16.0 | 0.6 |
| 1 3 0 | 1.8933 | 48.02 | 2 | 56.9 | 2.6 | 19.9 | 0.9 |
| 1 −3 4 | 1.8927 | 48.03 | 2 | 93.3 | 7.0 | 46.6 | 4.9 |
| −1 1 4 | 1.8727 | 48.58 | 2 | 86.2 | 5.8 | 15.9 | 0.6 |
| 0 2 3 | 1.8720 | 48.60 | 2 | 66.9 | 3.5 | 15.3 | 0.5 |
| 1 −4 3 | 1.8690 | 48.68 | 2 | 69.8 | 3.8 | 5.5 | 0.1 |
| 1 2 2 | 1.8623 | 48.86 | 2 | 86.0 | 5.7 | 47.7 | 5.0 |
| 2 2 −1 | 1.8425 | 49.43 | 2 | 63.9 | 3.1 | 25.9 | 1.4 |
| 0 4 −3 | 1.8409 | 49.47 | 2 | 81.8 | 5.0 | 18.4 | 0.7 |
| 2 −1 3 | 1.8342 | 49.66 | 2 | 119.8 | 10.7 | 30.2 | 1.9 |
| 2 −3 3 | 1.8258 | 49.91 | 2 | 117.6 | 10.2 | 39.2 | 3.2 |
| 0 1 4 | 1.8186 | 50.12 | 2 | 61.3 | 2.8 | 5.5 | 0.1 |
| 2 −4 1 | 1.8057 | 50.50 | 2 | 84.6 | 5.1 | 18.6 | 0.7 |
| 0 3 2 | 1.7915 | 50.93 | 2 | 89.6 | 5.7 | 24.3 | 1.2 |
| 1 0 4 | 1.7887 | 51.02 | 2 | 92.3 | 6.0 | 13.7 | 0.4 |
| −2 2 3 | 1.7854 | 51.12 | 2 | 77.1 | 4.2 | 22.6 | 1.0 |
| 0 2 −5 | 1.7807 | 51.26 | 2 | 100.0 | 7.0 | 3.7 | 0.0 |
| 0 4 0 | 1.7787 | 51.32 | 2 | 87.0 | 5.2 | 13.8 | 0.4 |
| −2 3 2 | 1.7687 | 51.64 | 2 | 101.4 | 7.0 | 33.8 | 2.3 |
| 1 3 −4 | 1.7660 | 51.72 | 2 | 107.8 | 7.9 | 27.3 | 1.5 |
| 2 1 −4 | 1.7420 | 52.49 | 2 | 85.7 | 4.8 | 24.3 | 1.1 |
| −1 4 1 | 1.7318 | 52.82 | 2 | 68.2 | 3.0 | 18.7 | 0.7 |
| 1 3 1 | 1.7122 | 53.47 | 2 | 87.1 | 4.8 | 30.5 | 1.7 |
| −3 2 1 | 1.7041 | 53.75 | 2 | 94.9 | 5.6 | 6.1 | 0.1 |
| 0 4 −4 | 1.6998 | 53.89 | 2 | 70.6 | 3.1 | 17.6 | 0.6 |
| 1 −4 4 | 1.6975 | 53.97 | 2 | 95.2 | 5.6 | 21.5 | 0.9 |
| 2 1 2 | 1.6954 | 54.05 | 2 | 132.5 | 10.8 | 52.1 | 5.0 |
| 0 3 −5 | 1.6879 | 54.31 | 2 | 109.1 | 7.3 | 51.3 | 4.8 |
| −2 1 4 | 1.6878 | 54.31 | 2 | 72.8 | 3.2 | 42.7 | 3.3 |
| 3 −2 1 | 1.6851 | 54.40 | 2 | 92.8 | 5.2 | 19.3 | 0.7 |
| 3 0 −1 | 1.6682 | 55.00 | 2 | 102.5 | 6.2 | 5.6 | 0.1 |
| 2 −4 3 | 1.6653 | 55.11 | 2 | 68.8 | 2.8 | 37.3 | 2.5 |
| 0 0 5 | 1.6606 | 55.28 | 2 | 127.1 | 9.5 | 40.4 | 2.9 |
| −2 4 1 | 1.6466 | 55.79 | 2 | 72.7 | 3.0 | 12.5 | 0.3 |
| −1 3 3 | 1.6335 | 56.27 | 2 | 75.5 | 3.2 | 31.6 | 1.7 |
| 2 −3 4 | 1.6157 | 56.95 | 2 | 79.8 | 3.5 | 28.0 | 1.3 |
| −3 2 2 | 1.6139 | 57.02 | 2 | 72.2 | 2.8 | 20.9 | 0.7 |
| 1 −5 2 | 1.6071 | 57.28 | 2 | 71.7 | 2.8 | 14.3 | 0.3 |
| 1 2 3 | 1.5894 | 57.98 | 2 | 74.9 | 3.0 | 22.4 | 0.8 |
| 3 −2 2 | 1.5819 | 58.28 | 2 | 73.3 | 2.8 | 23.8 | 0.9 |
| 2 3 −2 | 1.5682 | 58.84 | 2 | 95.3 | 4.6 | 14.8 | 0.4 |
| 3 −3 2 | 1.5552 | 59.38 | 2 | 71.0 | 2.5 | 24.3 | 0.9 |
| 3 0 −3 | 1.5485 | 59.66 | 2 | 106.9 | 5.6 | 23.7 | 0.9 |
| 3 0 1 | 1.5473 | 59.71 | 2 | 98.3 | 4.8 | 20.9 | 0.7 |
| −1 4 2 | 1.5472 | 59.72 | 2 | 71.3 | 2.5 | 30.4 | 1.5 |
| −2 2 4 | 1.5411 | 59.98 | 2 | 77.2 | 2.9 | 12.0 | 0.2 |
| 0 5 −2 | 1.5329 | 60.33 | 2 | 36.4 | 0.6 | 57.7 | 5.2 |
| 3 1 −1 | 1.5319 | 60.37 | 2 | 108.9 | 5.7 | 66.1 | 6.8 |
| 0 4 −5 | 1.5319 | 60.38 | 2 | 78.3 | 2.9 | 9.2 | 0.1 |
| 3 1 −2 | 1.5289 | 60.51 | 2 | 52.2 | 1.3 | 62.8 | 6.1 |
| 2 1 −5 | 1.5285 | 60.52 | 2 | 94.6 | 4.3 | 11.7 | 0.2 |
| 1 −5 0 | 1.5144 | 61.15 | 2 | 84.1 | 3.3 | 20.8 | 0.7 |
| 1 4 0 | 1.5125 | 61.23 | 2 | 86.0 | 3.4 | 22.0 | 0.7 |
| −2 4 2 | 1.5017 | 61.72 | 2 | 75.4 | 2.6 | 20.5 | 0.6 |
| 3 −4 1 | 1.4996 | 61.82 | 2 | 97.0 | 4.3 | 56.6 | 4.8 |
| 0 5 −1 | 1.4987 | 61.86 | 2 | 123.5 | 6.9 | 61.1 | 5.6 |
| −3 3 2 | 1.4935 | 62.10 | 2 | 84.6 | 3.2 | 28.7 | 1.2 |
| 3 −4 0 | 1.4882 | 62.34 | 2 | 98.8 | 4.4 | 67.3 | 6.7 |
| 2 1 3 | 1.4866 | 62.42 | 2 | 82.8 | 3.1 | 2.2 | 0.0 |
| 2 3 0 | 1.4692 | 63.24 | 2 | 75.7 | 2.5 | 4.0 | 0.0 |
| 2 2 −5 | 1.4682 | 63.29 | 2 | 83.8 | 3.0 | 26.4 | 1.0 |
| 1 1 −6 | 1.4598 | 63.70 | 2 | 126.4 | 6.8 | 30.7 | 1.4 |
| 3 0 −4 | 1.4294 | 65.22 | 2 | 88.7 | 3.2 | 16.3 | 0.4 |
| 2 −3 5 | 1.4211 | 65.65 | 2 | 117.2 | 5.5 | 27.1 | 1.0 |
| −1 5 1 | 1.4087 | 66.30 | 2 | 90.9 | 3.2 | 42.5 | 2.4 |
| 1 −2 6 | 1.4005 | 66.74 | 2 | 126.9 | 6.2 | 32.8 | 1.4 |
| 1 3 −6 | 1.3927 | 67.16 | 2 | 97.7 | 3.6 | 18.8 | 0.5 |
| −1 2 5 | 1.3852 | 67.57 | 2 | 102.1 | 3.9 | 31.8 | 1.3 |
| 3 2 −1 | 1.3705 | 68.39 | 2 | 105.1 | 4.0 | 20.4 | 0.5 |
| 3 2 −3 | 1.3614 | 68.92 | 2 | 97.2 | 3.4 | 28.5 | 1.0 |

### Limits

As a test, six supercells were drawn from the harmonic phonons' own distribution of displacements, with zero-point motion. This is the rms force that the harmonic constants miss in them, as a share of the whole, at the first of 100, 300 and 600 K where it passes 40%. The test's supercell is smaller than the phonons', and has harmonic constants of its own. A large share need not shift an element's mean frequency much.

| T (K) | All atoms of ordering F3-1 | O | Mg | S | Sb |
| --- | --- | --- | --- | --- | --- |
| 600 | 34% | 33% | 39% | 45% | 28% |

| T (K) | All atoms of ordering F3-2 | O | Mg | S | Sb |
| --- | --- | --- | --- | --- | --- |
| 600 | 60% | 54% | 65% | 85% | 54% |

Texture, absorption, anomalous scattering and diffuse scattering are left out. Each ordering is periodic, so lines that come only from its order would be weaker, broader or absent in a disordered sample. With the force constants interpolated between the supercell's own wave vectors, ordering F3-2 has imaginary modes down to 0.26i THz, which are left out of any sum that meets them. At q = (0, 1/8, 0) in the conventional cell's reciprocal axes, interpolation gives 0.26i THz, and a supercell that holds that wave vector gives 0.25 THz. So that mode is an artefact of the interpolation. For S in ordering F3-1 45% of the rms force isn't harmonic at 600 K, so that element's motion is rough from there. In ordering F3-2 60% of the rms force at 600 K isn't harmonic, so its values at that temperature and above are rough. No separate long-range electric term is added to the phonons, so the splitting of longitudinal from transverse optical modes is missing at Γ and rough near it.

## Local structure and the atoms' vibrations of polymorph F3

The phonons here are calculated in the learned interatomic potential that was used for the structure search.

Total scattering and X-ray absorption fine structure see distances between atoms, blurred by vibration. Neighbours tend to move together, so the blur is less than their separate motions would give. For two atoms joined by the unit vector d, the mean square relative displacement is σ² = d·U₁·d + d·U₂·d − 2⟨(d·u₁)(d·u₂)⟩, where U is an atom's own mean square displacement and the last term is summed over all the phonons with their phases.

Polymorph F3 is an ensemble of orderings. This covers ordering F3-1 (P1, 20 atoms) and ordering F3-2 (P1, 20 atoms), which stand for 93% and 7% of its weight at 300 K, each for itself and for any uncalculated orderings that are assigned to it.

### Ordering F3-1

The phonons are the learned potential's, from a supercell of 2640 atoms and a mesh of 12×8×8 wave vectors. Distances are those of its static structure, with no thermal expansion.

#### Near contacts

Each row is a set of contacts that symmetry makes equal, in the first shell of its two elements. Two elements are listed if their shortest distance is within 1.25 times the larger of their nearest-neighbour distances. A shell ends at the widest gap in their distances that begins within 1.35 times the shortest. σ² is in Å². The last column is the share of the two atoms' separate motion at 300 K that their moving together removes.

| Pair | Length (Å) | In the primitive cell | σ² at 20 K | σ² at 100 K | σ² at 200 K | σ² at 300 K | σ² at 450 K | σ² at 600 K | Correlation |
| --- | --- | --- | --- | --- | --- | --- | --- | --- | --- |
| Mg–O | 1.944 | 1 | 0.0031 | 0.0032 | 0.0034 | 0.0039 | 0.0048 | 0.0059 | 72% |
| Mg–O | 1.944 | 1 | 0.0031 | 0.0031 | 0.0034 | 0.0038 | 0.0047 | 0.0058 | 70% |
| Mg–O | 1.964 | 1 | 0.0034 | 0.0034 | 0.0037 | 0.0043 | 0.0054 | 0.0067 | 72% |
| Mg–O | 1.976 | 1 | 0.0034 | 0.0035 | 0.0038 | 0.0044 | 0.0056 | 0.0070 | 68% |
| Mg–O | 1.982 | 1 | 0.0034 | 0.0035 | 0.0038 | 0.0044 | 0.0056 | 0.0070 | 68% |
| Mg–O | 1.994 | 1 | 0.0036 | 0.0037 | 0.0040 | 0.0047 | 0.0060 | 0.0075 | 63% |
| Mg–O | 2.001 | 1 | 0.0035 | 0.0036 | 0.0040 | 0.0047 | 0.0060 | 0.0076 | 62% |
| Mg–O | 2.009 | 1 | 0.0036 | 0.0037 | 0.0041 | 0.0049 | 0.0063 | 0.0080 | 65% |
| Mg–O | 2.029 | 1 | 0.0039 | 0.0040 | 0.0046 | 0.0056 | 0.0074 | 0.0093 | 64% |
| Mg–O | 2.031 | 1 | 0.0037 | 0.0039 | 0.0046 | 0.0055 | 0.0073 | 0.0092 | 63% |
| Mg–O | 2.032 | 1 | 0.0039 | 0.0040 | 0.0045 | 0.0054 | 0.0070 | 0.0089 | 67% |
| Mg–O | 2.045 | 1 | 0.0039 | 0.0040 | 0.0047 | 0.0057 | 0.0075 | 0.0095 | 61% |
| Mg–O | 2.057 | 1 | 0.0040 | 0.0041 | 0.0048 | 0.0058 | 0.0077 | 0.0098 | 54% |
| Mg–O | 2.058 | 1 | 0.0040 | 0.0042 | 0.0048 | 0.0059 | 0.0078 | 0.0099 | 54% |
| Mg–O | 2.068 | 1 | 0.0046 | 0.0048 | 0.0057 | 0.0071 | 0.0096 | 0.0123 | 68% |
| Mg–O | 2.113 | 1 | 0.0047 | 0.0049 | 0.0059 | 0.0075 | 0.0101 | 0.0130 | 50% |
| Mg–O | 2.131 | 1 | 0.0052 | 0.0056 | 0.0070 | 0.0091 | 0.0125 | 0.0162 | 51% |
| Mg–O | 2.132 | 1 | 0.0049 | 0.0053 | 0.0067 | 0.0087 | 0.0120 | 0.0155 | 50% |
| Mg–O | 2.146 | 1 | 0.0053 | 0.0056 | 0.0070 | 0.0090 | 0.0125 | 0.0161 | 50% |
| Mg–O | 2.149 | 1 | 0.0052 | 0.0055 | 0.0069 | 0.0088 | 0.0121 | 0.0156 | 50% |
| Mg–O | 2.179 | 1 | 0.0056 | 0.0060 | 0.0077 | 0.0100 | 0.0140 | 0.0181 | 51% |
| Mg–O | 2.203 | 1 | 0.0065 | 0.0071 | 0.0096 | 0.0129 | 0.0183 | 0.0238 | 47% |
| Mg–O | 2.203 | 1 | 0.0061 | 0.0066 | 0.0087 | 0.0116 | 0.0163 | 0.0212 | 41% |
| Mg–O | 2.357 | 1 | 0.0082 | 0.0101 | 0.0152 | 0.0213 | 0.0308 | 0.0405 | 12% |
| Mg–O | 2.421 | 1 | 0.0089 | 0.0122 | 0.0195 | 0.0276 | 0.0403 | 0.0532 | 2% |
| Sb–O | 1.934 | 1 | 0.0018 | 0.0018 | 0.0019 | 0.0021 | 0.0025 | 0.0030 | 86% |
| Sb–O | 1.953 | 1 | 0.0019 | 0.0019 | 0.0020 | 0.0022 | 0.0027 | 0.0033 | 85% |
| Sb–O | 1.953 | 1 | 0.0019 | 0.0019 | 0.0020 | 0.0022 | 0.0027 | 0.0033 | 85% |
| Sb–O | 1.955 | 1 | 0.0019 | 0.0020 | 0.0021 | 0.0023 | 0.0027 | 0.0033 | 86% |
| Sb–O | 1.961 | 1 | 0.0019 | 0.0019 | 0.0021 | 0.0023 | 0.0029 | 0.0035 | 85% |
| Sb–O | 1.963 | 1 | 0.0019 | 0.0019 | 0.0021 | 0.0024 | 0.0029 | 0.0035 | 83% |
| Sb–O | 1.967 | 1 | 0.0019 | 0.0019 | 0.0021 | 0.0023 | 0.0028 | 0.0034 | 87% |
| Sb–O | 2.000 | 1 | 0.0021 | 0.0022 | 0.0024 | 0.0028 | 0.0035 | 0.0043 | 82% |
| Sb–O | 2.089 | 1 | 0.0028 | 0.0029 | 0.0033 | 0.0040 | 0.0053 | 0.0068 | 74% |
| Sb–O | 2.129 | 1 | 0.0031 | 0.0033 | 0.0041 | 0.0052 | 0.0071 | 0.0091 | 69% |
| Mg–S | 2.555 | 1 | 0.0048 | 0.0054 | 0.0074 | 0.0100 | 0.0143 | 0.0187 | 61% |
| Mg–S | 2.683 | 1 | 0.0061 | 0.0072 | 0.0108 | 0.0151 | 0.0219 | 0.0288 | 49% |
| Mg–S | 2.966 | 1 | 0.0076 | 0.0110 | 0.0183 | 0.0264 | 0.0387 | 0.0513 | 9% |
| Mg–S | 3.032 | 1 | 0.0092 | 0.0153 | 0.0268 | 0.0390 | 0.0577 | 0.0765 | 4% |
| Mg–S | 3.259 | 1 | 0.0079 | 0.0125 | 0.0214 | 0.0310 | 0.0457 | 0.0605 | 3% |
| Sb–S | 2.423 | 1 | 0.0021 | 0.0022 | 0.0027 | 0.0035 | 0.0049 | 0.0063 | 87% |
| Sb–S | 2.458 | 1 | 0.0021 | 0.0023 | 0.0029 | 0.0038 | 0.0053 | 0.0068 | 78% |

Where a shell is narrow, a measurement sees its thermal σ² and the static variance of its lengths added together. By kind, and split at any gap of over 0.2 Å, these are:

| Pair | Contacts in the primitive cell | Mean length (Å) | Static variance (Å²) | Thermal σ² at 20 K (Å²) | At 300 K | Range of lengths (Å) | Range of σ² at 300 K |
| --- | --- | --- | --- | --- | --- | --- | --- |
| Mg–O | 25 | 2.087 | 0.0139 | 0.0046 | 0.0081 | 1.944 to 2.421 | 0.0038 to 0.0276 |
| Sb–O | 10 | 1.990 | 0.0038 | 0.0021 | 0.0028 | 1.934 to 2.129 | 0.0021 to 0.0052 |
| Mg–S from 2.56 Å | 2 | 2.619 | 0.0041 | 0.0055 | 0.0126 | 2.555 to 2.683 | 0.0100 to 0.0151 |
| Mg–S from 2.97 Å | 2 | 2.999 | 0.0011 | 0.0084 | 0.0327 | 2.966 to 3.032 | 0.0264 to 0.0390 |
| Mg–S from 3.26 Å | 1 | 3.259 | 0.0000 | 0.0079 | 0.0310 | 3.259 to 3.259 | 0.0310 to 0.0310 |
| Sb–S | 2 | 2.441 | 0.0003 | 0.0021 | 0.0037 | 2.423 to 2.458 | 0.0035 to 0.0038 |

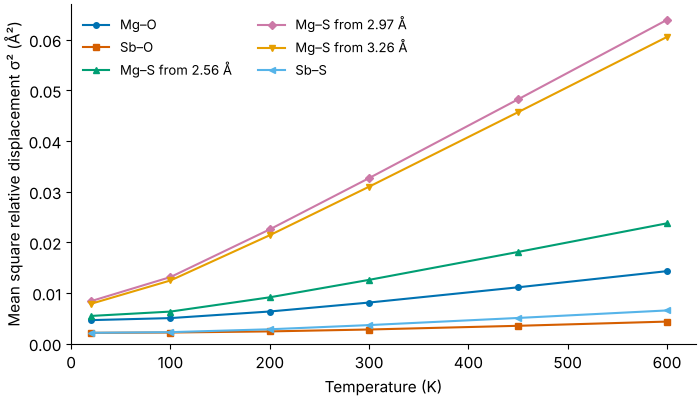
The mean σ² of each kind of near contact in ordering F3-1. A stiff bond has a small value that rises slowly.

#### Pair distribution

Every pair within 13.5 Å adds a Gaussian of variance σ² at its distance. With ρᵢⱼ(r) the pairs of two elements per Å and per atom, each counted from both of its atoms, ρ the atoms per Å³ and w an element's weight, G(r) = Σ wᵢ·wⱼ·ρᵢⱼ(r)/(⟨w⟩²·r) − 4πr·ρ. Here ρ = 1/15.563. For X-rays w is taken as the atomic number, and for neutrons it is the natural element's scattering length in pymatgen's table. At 300 K, in 1/Å²:

| r (Å) | X-rays | neutrons |
| --- | --- | --- |
| 1.20 | −0.97 | −0.97 |
| 1.30 | −1.05 | −1.05 |
| 1.40 | −1.13 | −1.13 |
| 1.50 | −1.21 | −1.21 |
| 1.60 | −1.29 | −1.29 |
| 1.70 | −1.37 | −1.37 |
| 1.80 | −1.40 | −1.31 |
| 1.90 | 0.96 | 2.23 |
| 2.00 | 2.49 | 5.64 |
| 2.10 | −0.04 | 2.44 |
| 2.20 | −1.06 | 0.23 |
| 2.30 | −1.53 | −1.06 |
| 2.40 | −0.77 | −1.33 |
| 2.50 | −1.05 | −1.28 |
| 2.60 | −1.66 | −0.53 |
| 2.70 | −1.61 | 0.01 |
| 2.80 | −1.17 | 0.09 |
| 2.90 | −1.00 | 0.23 |
| 3.00 | −0.88 | 0.61 |
| 3.10 | −0.43 | 1.08 |
| 3.20 | −0.30 | 1.16 |
| 3.30 | −0.11 | 0.80 |
| 3.40 | 0.86 | 0.80 |
| 3.50 | 2.70 | 0.93 |
| 3.60 | 3.31 | 0.82 |
| 3.70 | 1.49 | 0.28 |
| 3.80 | 0.13 | −0.29 |
| 3.90 | −0.34 | −0.48 |
| 4.00 | −0.44 | −0.37 |
| 4.10 | −0.40 | −0.68 |
| 4.20 | −0.40 | −1.14 |
| 4.30 | −0.52 | −1.28 |
| 4.40 | −0.41 | −1.17 |
| 4.50 | 0.10 | −0.81 |
| 4.60 | 0.66 | −0.06 |
| 4.70 | 0.45 | 0.38 |
| 4.80 | −0.36 | 0.25 |
| 4.90 | −0.76 | 0.12 |
| 5.00 | −0.70 | 0.26 |
| 5.10 | −0.67 | 0.26 |
| 5.20 | −0.02 | 0.37 |
| 5.30 | 1.02 | 0.55 |
| 5.40 | 0.96 | −0.01 |
| 5.50 | 0.63 | −0.60 |
| 5.60 | 0.60 | −0.78 |
| 5.70 | 1.05 | −0.81 |
| 5.80 | 0.91 | −0.86 |
| 5.90 | 0.69 | −0.65 |
| 6.00 | 0.50 | −0.37 |
| 6.10 | −0.11 | −0.18 |
| 6.20 | −0.17 | 0.03 |
| 6.30 | 0.70 | 0.49 |
| 6.40 | 0.87 | 0.67 |
| 6.50 | −0.36 | 0.07 |
| 6.60 | −1.23 | −0.44 |
| 6.70 | −1.38 | −0.55 |
| 6.80 | −1.28 | −0.62 |
| 6.90 | −1.16 | −0.70 |
| 7.00 | −1.24 | −0.82 |
| 7.10 | −1.24 | −0.94 |
| 7.20 | −0.86 | −0.93 |
| 7.30 | −0.33 | −0.90 |
| 7.40 | −0.37 | −0.85 |
| 7.50 | −0.89 | −0.62 |
| 7.60 | −0.96 | −0.18 |
| 7.70 | −0.67 | 0.39 |
| 7.80 | 0.11 | 1.03 |
| 7.90 | 1.58 | 1.58 |
| 8.00 | 2.56 | 1.68 |

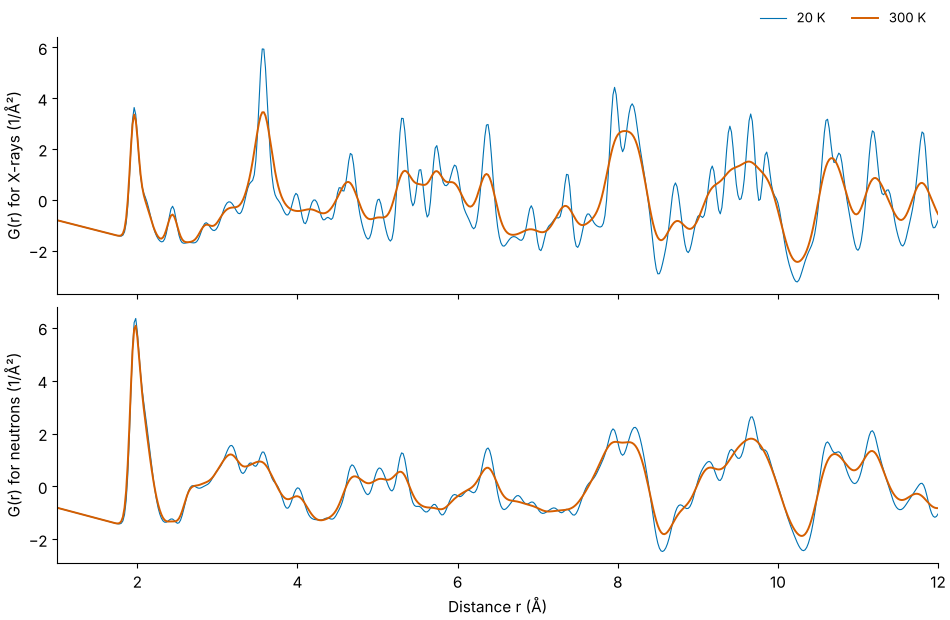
The reduced pair distribution function of ordering F3-1 at 20 and 300 K, weighted for X-rays and for neutrons. The peaks' widths come from harmonic vibration alone, with no instrument's blur.

#### Kinetic energies and isotopes

An atom's kinetic energy K is half of its share of every mode's energy, and its mean force constant is its mass times its mean square angular frequency. K exceeds the classical 3kT/2 by an amount that, when hot, goes as the force constant over the mass, so among one element's sites the stiffest draws the heavy isotopes most. Modes too soft to count elsewhere are given their classical energy here. For a nominal isotope one unit heavier than the element's mean mass m, whether or not it has one, ln β = (K/kT − 3/2)/(m + 1), to first order in the mass. For the first site below at 300 K that is (54.677/25.852 − 1.5)/(16.00 + 1) = 36.18×10⁻³. Between two phases at equilibrium the difference of their 1000 ln β is the vibrational part of the fractionation, per thousand. In the heaviest elements the nucleus's size matters more.

| Element | Atoms | Nearest neighbour (Å) | K at 20 K (meV) | K at 300 K | K at 600 K | Force constant (N/m) | 1000 ln β at 300 K | At 600 K |
| --- | --- | --- | --- | --- | --- | --- | --- | --- |
| O | 1 | 1.953 | 42.269 | 54.677 | 86.237 | 228 | 36.18 | 9.88 |
| O | 1 | 1.955 | 40.496 | 53.371 | 85.451 | 206 | 33.21 | 8.98 |
| O | 1 | 1.944 | 43.763 | 56.088 | 87.063 | 250 | 39.39 | 10.82 |
| O | 1 | 1.963 | 42.621 | 55.004 | 86.424 | 233 | 36.92 | 10.09 |
| O | 1 | 1.934 | 39.638 | 53.529 | 85.629 | 212 | 33.57 | 9.19 |
| O | 1 | 1.967 | 45.292 | 56.240 | 87.051 | 249 | 39.74 | 10.80 |
| O | 1 | 2.089 | 35.380 | 49.931 | 83.454 | 153 | 25.38 | 6.71 |
| O | 1 | 1.994 | 41.130 | 53.711 | 85.630 | 211 | 33.98 | 9.19 |
| O | 1 | 1.944 | 43.658 | 55.836 | 86.924 | 246 | 38.82 | 10.66 |
| Mg | 1 | 2.001 | 29.744 | 46.960 | 81.841 | 168 | 12.51 | 3.28 |
| Mg | 1 | 2.031 | 29.870 | 46.934 | 81.816 | 167 | 12.47 | 3.26 |
| Mg | 1 | 1.976 | 29.600 | 46.897 | 81.807 | 167 | 12.41 | 3.25 |
| Mg | 1 | 1.944 | 28.951 | 46.769 | 81.754 | 165 | 12.22 | 3.21 |
| Mg | 1 | 1.944 | 29.855 | 47.510 | 82.183 | 182 | 13.35 | 3.54 |
| S | 1 | 2.458 | 19.016 | 42.663 | 79.556 | 103 | 4.55 | 1.17 |
| S | 1 | 2.423 | 18.620 | 42.376 | 79.403 | 95 | 4.21 | 1.08 |
| Sb | 1 | 1.934 | 15.314 | 42.021 | 79.281 | 341 | 1.02 | 0.27 |
| Sb | 1 | 1.953 | 15.731 | 42.181 | 79.363 | 357 | 1.07 | 0.28 |
| Sb | 1 | 1.967 | 13.315 | 41.156 | 78.796 | 243 | 0.75 | 0.20 |
| Sb | 1 | 1.953 | 15.097 | 41.779 | 79.141 | 312 | 0.95 | 0.25 |

### Ordering F3-2

The phonons are the learned potential's, from a supercell of 2120 atoms and a mesh of 12×8×8 wave vectors. Distances are those of its static structure, with no thermal expansion.

#### Near contacts

Each row is a set of contacts that symmetry makes equal, in the first shell of its two elements. Two elements are listed if their shortest distance is within 1.25 times the larger of their nearest-neighbour distances. A shell ends at the widest gap in their distances that begins within 1.35 times the shortest. σ² is in Å². The last column is the share of the two atoms' separate motion at 300 K that their moving together removes.

| Pair | Length (Å) | In the primitive cell | σ² at 20 K | σ² at 100 K | σ² at 200 K | σ² at 300 K | σ² at 450 K | σ² at 600 K | Correlation |
| --- | --- | --- | --- | --- | --- | --- | --- | --- | --- |
| Mg–O | 1.959 | 1 | 0.0033 | 0.0034 | 0.0036 | 0.0042 | 0.0053 | 0.0066 | 80% |
| Mg–O | 1.966 | 1 | 0.0033 | 0.0033 | 0.0036 | 0.0041 | 0.0052 | 0.0065 | 70% |
| Mg–O | 1.970 | 1 | 0.0034 | 0.0035 | 0.0038 | 0.0044 | 0.0056 | 0.0069 | 75% |
| Mg–O | 1.972 | 1 | 0.0033 | 0.0033 | 0.0037 | 0.0042 | 0.0054 | 0.0067 | 71% |
| Mg–O | 1.972 | 1 | 0.0034 | 0.0035 | 0.0038 | 0.0044 | 0.0057 | 0.0071 | 72% |
| Mg–O | 1.974 | 1 | 0.0032 | 0.0033 | 0.0036 | 0.0042 | 0.0053 | 0.0066 | 72% |
| Mg–O | 1.985 | 1 | 0.0034 | 0.0035 | 0.0039 | 0.0045 | 0.0057 | 0.0071 | 70% |
| Mg–O | 1.995 | 1 | 0.0036 | 0.0037 | 0.0042 | 0.0050 | 0.0066 | 0.0082 | 73% |
| Mg–O | 2.010 | 1 | 0.0037 | 0.0038 | 0.0043 | 0.0051 | 0.0066 | 0.0083 | 69% |
| Mg–O | 2.034 | 1 | 0.0039 | 0.0042 | 0.0048 | 0.0059 | 0.0078 | 0.0098 | 66% |
| Mg–O | 2.061 | 1 | 0.0040 | 0.0041 | 0.0048 | 0.0059 | 0.0078 | 0.0099 | 60% |
| Mg–O | 2.072 | 1 | 0.0041 | 0.0043 | 0.0053 | 0.0066 | 0.0089 | 0.0113 | 70% |
| Mg–O | 2.082 | 1 | 0.0044 | 0.0046 | 0.0055 | 0.0069 | 0.0093 | 0.0119 | 66% |
| Mg–O | 2.088 | 1 | 0.0048 | 0.0052 | 0.0064 | 0.0082 | 0.0112 | 0.0145 | 63% |
| Mg–O | 2.092 | 1 | 0.0046 | 0.0049 | 0.0059 | 0.0074 | 0.0101 | 0.0129 | 64% |
| Mg–O | 2.101 | 1 | 0.0046 | 0.0050 | 0.0061 | 0.0077 | 0.0105 | 0.0134 | 59% |
| Mg–O | 2.116 | 1 | 0.0046 | 0.0048 | 0.0058 | 0.0073 | 0.0099 | 0.0126 | 65% |
| Mg–O | 2.117 | 1 | 0.0051 | 0.0054 | 0.0066 | 0.0084 | 0.0116 | 0.0149 | 68% |
| Mg–O | 2.126 | 1 | 0.0055 | 0.0060 | 0.0076 | 0.0099 | 0.0138 | 0.0179 | 85% |
| Mg–O | 2.138 | 1 | 0.0053 | 0.0067 | 0.0095 | 0.0129 | 0.0183 | 0.0238 | 53% |
| Mg–O | 2.141 | 1 | 0.0049 | 0.0053 | 0.0067 | 0.0086 | 0.0118 | 0.0152 | 52% |
| Mg–O | 2.145 | 1 | 0.0052 | 0.0054 | 0.0067 | 0.0086 | 0.0117 | 0.0151 | 62% |
| Mg–O | 2.201 | 1 | 0.0065 | 0.0074 | 0.0101 | 0.0137 | 0.0194 | 0.0253 | 48% |
| Mg–O | 2.205 | 1 | 0.0055 | 0.0063 | 0.0086 | 0.0115 | 0.0162 | 0.0211 | 47% |
| Mg–O | 2.217 | 1 | 0.0063 | 0.0071 | 0.0098 | 0.0131 | 0.0186 | 0.0242 | 44% |
| Mg–O | 2.305 | 1 | 0.0080 | 0.0102 | 0.0155 | 0.0216 | 0.0313 | 0.0412 | 41% |
| Sb–O | 1.938 | 1 | 0.0019 | 0.0020 | 0.0021 | 0.0024 | 0.0029 | 0.0036 | 90% |
| Sb–O | 1.942 | 1 | 0.0018 | 0.0019 | 0.0020 | 0.0022 | 0.0027 | 0.0032 | 90% |
| Sb–O | 1.943 | 1 | 0.0018 | 0.0018 | 0.0019 | 0.0021 | 0.0026 | 0.0031 | 91% |
| Sb–O | 1.960 | 1 | 0.0019 | 0.0020 | 0.0021 | 0.0024 | 0.0030 | 0.0036 | 88% |
| Sb–O | 1.970 | 1 | 0.0020 | 0.0020 | 0.0022 | 0.0024 | 0.0030 | 0.0037 | 89% |
| Sb–O | 1.974 | 1 | 0.0020 | 0.0020 | 0.0022 | 0.0025 | 0.0030 | 0.0037 | 89% |
| Sb–O | 1.977 | 1 | 0.0020 | 0.0020 | 0.0021 | 0.0024 | 0.0029 | 0.0036 | 92% |
| Sb–O | 1.992 | 1 | 0.0021 | 0.0021 | 0.0023 | 0.0026 | 0.0033 | 0.0041 | 87% |
| Sb–O | 2.006 | 1 | 0.0021 | 0.0022 | 0.0024 | 0.0027 | 0.0034 | 0.0042 | 86% |
| Mg–S | 2.522 | 1 | 0.0042 | 0.0045 | 0.0059 | 0.0077 | 0.0108 | 0.0140 | 78% |
| Mg–S | 2.863 | 1 | 0.0109 | 0.0229 | 0.0419 | 0.0616 | 0.0917 | 0.1218 | 9% |
| Sb–S | 2.365 | 1 | 0.0019 | 0.0019 | 0.0023 | 0.0029 | 0.0039 | 0.0050 | 87% |
| Sb–S | 2.480 | 1 | 0.0022 | 0.0024 | 0.0031 | 0.0041 | 0.0058 | 0.0075 | 84% |
| Sb–S | 2.633 | 1 | 0.0035 | 0.0057 | 0.0094 | 0.0135 | 0.0198 | 0.0263 | 77% |

Where a shell is narrow, a measurement sees its thermal σ² and the static variance of its lengths added together. By kind, and split at any gap of over 0.2 Å, these are:

| Pair | Contacts in the primitive cell | Mean length (Å) | Static variance (Å²) | Thermal σ² at 20 K (Å²) | At 300 K | Range of lengths (Å) | Range of σ² at 300 K |
| --- | --- | --- | --- | --- | --- | --- | --- |
| Mg–O | 26 | 2.079 | 0.0082 | 0.0045 | 0.0079 | 1.959 to 2.305 | 0.0041 to 0.0216 |
| Sb–O | 9 | 1.967 | 0.0005 | 0.0019 | 0.0024 | 1.938 to 2.006 | 0.0021 to 0.0027 |
| Mg–S from 2.52 Å | 1 | 2.522 | 0.0000 | 0.0042 | 0.0077 | 2.522 to 2.522 | 0.0077 to 0.0077 |
| Mg–S from 2.86 Å | 1 | 2.863 | 0.0000 | 0.0109 | 0.0616 | 2.863 to 2.863 | 0.0616 to 0.0616 |
| Sb–S | 3 | 2.493 | 0.0121 | 0.0025 | 0.0068 | 2.365 to 2.633 | 0.0029 to 0.0135 |

#### Pair distribution

Every pair within 13.5 Å adds a Gaussian of variance σ² at its distance. With ρᵢⱼ(r) the pairs of two elements per Å and per atom, each counted from both of its atoms, ρ the atoms per Å³ and w an element's weight, G(r) = Σ wᵢ·wⱼ·ρᵢⱼ(r)/(⟨w⟩²·r) − 4πr·ρ. Here ρ = 1/16.669. For X-rays w is taken as the atomic number, and for neutrons it is the natural element's scattering length in pymatgen's table. At 300 K, in 1/Å²:

| r (Å) | X-rays | neutrons |
| --- | --- | --- |
| 1.20 | −0.90 | −0.90 |
| 1.30 | −0.98 | −0.98 |
| 1.40 | −1.06 | −1.06 |
| 1.50 | −1.13 | −1.13 |
| 1.60 | −1.21 | −1.21 |
| 1.70 | −1.28 | −1.28 |
| 1.80 | −1.30 | −1.21 |
| 1.90 | 1.07 | 2.36 |
| 2.00 | 2.93 | 6.11 |
| 2.10 | −0.38 | 2.41 |
| 2.20 | −1.08 | 0.50 |
| 2.30 | −1.11 | −0.82 |
| 2.40 | −0.73 | −1.26 |
| 2.50 | −0.90 | −1.21 |
| 2.60 | −1.19 | −0.37 |
| 2.70 | −1.20 | 0.42 |
| 2.80 | −1.11 | 0.44 |
| 2.90 | −1.06 | 0.42 |
| 3.00 | −0.68 | 0.87 |
| 3.10 | −0.37 | 1.30 |
| 3.20 | −0.29 | 1.17 |
| 3.30 | 0.08 | 0.87 |
| 3.40 | 0.27 | 0.44 |
| 3.50 | 0.54 | 0.29 |
| 3.60 | 0.78 | 0.23 |
| 3.70 | 0.42 | −0.04 |
| 3.80 | −0.12 | −0.28 |
| 3.90 | −0.29 | −0.20 |
| 4.00 | −0.35 | −0.17 |
| 4.10 | −0.19 | −0.40 |
| 4.20 | 0.35 | −0.62 |
| 4.30 | 0.88 | −0.65 |
| 4.40 | 0.88 | −0.52 |
| 4.50 | 0.44 | −0.38 |
| 4.60 | 0.16 | −0.21 |
| 4.70 | 0.15 | −0.08 |
| 4.80 | 0.39 | 0.26 |
| 4.90 | 0.46 | 0.36 |
| 5.00 | 0.31 | 0.09 |
| 5.10 | 0.50 | 0.33 |
| 5.20 | 0.70 | 0.81 |
| 5.30 | 0.19 | 0.48 |
| 5.40 | −0.40 | −0.20 |
| 5.50 | −0.62 | −0.81 |
| 5.60 | −0.62 | −1.21 |
| 5.70 | 0.77 | −1.00 |
| 5.80 | 1.90 | −0.61 |
| 5.90 | 1.19 | −0.73 |
| 6.00 | 0.48 | −0.81 |
| 6.10 | 0.47 | −0.26 |
| 6.20 | 0.17 | 0.45 |
| 6.30 | −0.19 | 0.71 |
| 6.40 | −0.55 | 0.25 |
| 6.50 | −0.80 | −0.44 |
| 6.60 | −0.85 | −0.88 |
| 6.70 | −0.80 | −1.03 |
| 6.80 | −0.81 | −1.05 |
| 6.90 | −0.92 | −1.06 |
| 7.00 | −0.86 | −0.97 |
| 7.10 | −0.57 | −0.91 |
| 7.20 | −0.37 | −0.98 |
| 7.30 | −0.49 | −0.82 |
| 7.40 | −0.91 | −0.41 |
| 7.50 | −1.27 | −0.28 |
| 7.60 | −1.31 | −0.43 |
| 7.70 | −1.01 | −0.43 |
| 7.80 | −0.51 | −0.17 |
| 7.90 | 0.28 | 0.49 |
| 8.00 | 1.58 | 1.56 |

#### Kinetic energies and isotopes

An atom's kinetic energy K is half of its share of every mode's energy, and its mean force constant is its mass times its mean square angular frequency. K exceeds the classical 3kT/2 by an amount that, when hot, goes as the force constant over the mass, so among one element's sites the stiffest draws the heavy isotopes most. Modes too soft to count elsewhere are given their classical energy here. For a nominal isotope one unit heavier than the element's mean mass m, whether or not it has one, ln β = (K/kT − 3/2)/(m + 1), to first order in the mass. For the first site below at 300 K that is (54.824/25.852 − 1.5)/(16.00 + 1) = 36.51×10⁻³. Between two phases at equilibrium the difference of their 1000 ln β is the vibrational part of the fractionation, per thousand. In the heaviest elements the nucleus's size matters more.

| Element | Atoms | Nearest neighbour (Å) | K at 20 K (meV) | K at 300 K | K at 600 K | Force constant (N/m) | 1000 ln β at 300 K | At 600 K |
| --- | --- | --- | --- | --- | --- | --- | --- | --- |
| O | 1 | 1.942 | 41.985 | 54.824 | 86.382 | 232 | 36.51 | 10.04 |
| O | 1 | 1.938 | 36.655 | 51.960 | 84.741 | 188 | 30.00 | 8.17 |
| O | 1 | 1.959 | 41.974 | 54.688 | 86.222 | 227 | 36.20 | 9.86 |
| O | 1 | 1.960 | 43.639 | 55.537 | 86.721 | 241 | 38.14 | 10.43 |
| O | 1 | 1.943 | 42.112 | 54.770 | 86.308 | 230 | 36.39 | 9.96 |
| O | 1 | 1.972 | 40.917 | 53.586 | 85.564 | 209 | 33.70 | 9.11 |
| O | 1 | 1.970 | 43.433 | 55.227 | 86.498 | 234 | 37.43 | 10.17 |
| O | 1 | 1.966 | 40.603 | 53.829 | 85.759 | 215 | 34.25 | 9.33 |
| O | 1 | 1.985 | 42.886 | 54.756 | 86.203 | 226 | 36.36 | 9.84 |
| Mg | 1 | 1.974 | 31.713 | 47.819 | 82.296 | 186 | 13.82 | 3.62 |
| Mg | 1 | 2.061 | 29.702 | 46.657 | 81.655 | 160 | 12.04 | 3.13 |
| Mg | 1 | 1.972 | 29.709 | 46.912 | 81.812 | 167 | 12.43 | 3.25 |
| Mg | 1 | 1.966 | 31.481 | 47.890 | 82.354 | 188 | 13.93 | 3.67 |
| Mg | 1 | 1.959 | 29.673 | 47.517 | 82.182 | 182 | 13.36 | 3.54 |
| S | 1 | 2.480 | 21.081 | 43.077 | 79.762 | 113 | 5.03 | 1.29 |
| S | 1 | 2.365 | 18.343 | 42.511 | 79.483 | 99 | 4.37 | 1.13 |
| Sb | 1 | 1.938 | 14.610 | 41.832 | 79.182 | 322 | 0.96 | 0.26 |
| Sb | 1 | 1.970 | 15.625 | 42.145 | 79.340 | 352 | 1.06 | 0.28 |
| Sb | 1 | 1.977 | 14.699 | 41.716 | 79.097 | 303 | 0.93 | 0.24 |
| Sb | 1 | 1.942 | 13.672 | 41.483 | 78.991 | 283 | 0.85 | 0.23 |

### Limits

As a test, six supercells were drawn from the harmonic phonons' own distribution of displacements, with zero-point motion. This is the rms force that the harmonic constants miss in them, as a share of the whole, at the first of 100, 300 and 600 K where it passes 40%. The test's supercell is smaller than the phonons', and has harmonic constants of its own. A large share need not shift an element's mean frequency much.

| T (K) | All atoms of ordering F3-1 | O | Mg | S | Sb |
| --- | --- | --- | --- | --- | --- |
| 600 | 34% | 33% | 39% | 45% | 28% |

| T (K) | All atoms of ordering F3-2 | O | Mg | S | Sb |
| --- | --- | --- | --- | --- | --- |
| 600 | 60% | 54% | 65% | 85% | 54% |

The motion is harmonic, so the peaks are symmetric. These values have no error bar of their own. With the force constants interpolated between the supercell's own wave vectors, ordering F3-2 has imaginary modes down to 0.26i THz, which are left out of any sum that meets them. At q = (0, 1/8, 0) in the conventional cell's reciprocal axes, interpolation gives 0.26i THz, and a supercell that holds that wave vector gives 0.25 THz. So that mode is an artefact of the interpolation. For S in ordering F3-1 45% of the rms force isn't harmonic at 600 K, so that element's motion is rough from there. In ordering F3-2 60% of the rms force at 600 K isn't harmonic, so its values at that temperature and above are rough. No separate long-range electric term is added to the phonons, so the splitting of longitudinal from transverse optical modes is missing at Γ and rough near it.

## Optical properties of Mg5Sb4S2O9 in polymorph F3

Values are for ordering F3-1 (P1) alone. It stands for 93% of this polymorph's weight at 300 K, which includes any orderings that have no DFT of their own.

#### Set-up

The cell has 20 atoms, and these vectors in Å, which fix the axes x, y and z and all fractional coordinates: a₁ = (5.3011, -0.0024, 0.0198); a₂ = (2.3527, 7.5931, -0.0010); a₃ = (0.1737, 2.7268, 7.7081). The ground state is that of r²SCAN+rVV10 in VASP, at 600 eV on a 5×3×3 mesh, with 136 valence electrons.

```
       N       E                     dE             d eps       ncg     rms          rms(c)
DAV:   1    -0.229338184443E+03   -0.22934E+03   -0.72924E+00  7424   0.391E+01    0.450E+00
DAV:   2    -0.228832399822E+03    0.50578E+00   -0.15708E+00  7576   0.283E+01    0.132E+00
DAV:   3    -0.228856388947E+03   -0.23989E-01   -0.59471E-01  7912   0.766E+00    0.116E+00
DAV:   4    -0.228849869215E+03    0.65197E-02   -0.50635E-02  7608   0.307E+00    0.839E-01
DAV:   5    -0.228851526359E+03   -0.16571E-02   -0.10069E-02  7912   0.187E+00    0.256E-01
DAV:   6    -0.228850560840E+03    0.96552E-03   -0.68917E-03  7768   0.151E+00    0.887E-02
DAV:   7    -0.228850517880E+03    0.42961E-04   -0.16082E-03  7272   0.395E-01    0.537E-02
DAV:   8    -0.228850527305E+03   -0.94251E-05   -0.20161E-04  6840   0.243E-01    0.414E-02
DAV:   9    -0.228850490900E+03    0.36405E-04   -0.14863E-04  6352   0.138E-01    0.196E-02
DAV:  10    -0.228850485871E+03    0.50295E-05   -0.11945E-05  3568   0.775E-02
   1 F= -.22885049E+03 E0= -.22885049E+03  d E =-.518977E-33
```

Its density was then held while many empty bands were found on other meshes. ε₂ is the sum of the squared dipoles of all the vertical transitions at each energy, integrated by tetrahedra, and ε₁ follows from it by the Kramers–Kronig relation. This treats electrons and holes as independent, so it has no excitons, no local fields and no transitions that need a phonon. These are the optical run's main settings.

```
ENCUT = 600
NBANDS = 169
ISMEAR = -5
SIGMA = 0.03
METAGGA = R2SCAN
LUSE_VDW = True
BPARAM = 11.95
CPARAM = 0.0093
ICHARG = 11
LOPTICS = True
OMEGAMAX = 120
NEDOS = 12001
CSHIFT = 1e-06
```

#### Convergence

On the 4×3×3 mesh VASP's real part begins with the static tensor:

```
  frequency dependent      REAL DIELECTRIC FUNCTION (independent particle, no local field effects) density-density
     E(ev)        X           Y           Z          XY          YZ          ZX
    0.000000    5.578468    5.179689    4.525119    0.152164    0.180454   -0.114506
```

On the 6×4×4 mesh VASP's real part begins with the static tensor:

```
  frequency dependent      REAL DIELECTRIC FUNCTION (independent particle, no local field effects) density-density
     E(ev)        X           Y           Z          XY          YZ          ZX
    0.000000    5.586690    5.181009    4.527886    0.150751    0.181641   -0.112663
```

| Mesh | Distinct points | Bands | Complete to (eV) | Least direct gap (eV) | ε₁(0) along x | Along y | Along z | Mean |
| --- | --- | --- | --- | --- | --- | --- | --- | --- |
| 4×3×3 | 19 | 176 | 25.83 | 2.762 | 5.579 | 5.180 | 4.525 | 5.094 |
| 6×4×4 | 52 | 176 | 25.57 | 2.731 | 5.587 | 5.181 | 4.528 | 5.099 |

A run is complete up to its top band's lowest level, measured from the valence top. VASP rounds the number of bands up to suit its processors, so two meshes can have unlike numbers. The finer mesh is the one used from here on. As a check, the static limit was also summed directly from the dipoles at the mesh's points, as ε = 1 + (8π e²/V) Σ w r²/ΔE, where r² is the squared dipole as a mean over x, y and z, with e² = 14.400 eV Å, V = 310.42 Å³ and w each point's weight with its spins. That gives 5.106, against 5.099 from VASP. Up to 23 eV, where both runs are complete, this sum is 5.035 on the coarser mesh and 5.037 on the finer. The table shows how this sum and the oscillator strengths build up with the transitions' energy.

| Up to (eV) | ε₁(0) so far | Electrons' worth of strength |
| --- | --- | --- |
| 3 | 1.120 | 0.23 |
| 4 | 1.770 | 2.05 |
| 5 | 2.570 | 5.69 |
| 6 | 3.099 | 9.25 |
| 7 | 3.480 | 12.85 |
| 8 | 3.800 | 16.89 |
| 9 | 4.072 | 21.30 |
| 10 | 4.265 | 25.20 |
| 12 | 4.521 | 32.14 |
| 14 | 4.719 | 39.64 |
| 16 | 4.855 | 46.44 |
| 18 | 4.937 | 51.73 |
| 20 | 4.990 | 56.01 |
| 22 | 5.025 | 59.49 |
| 24 | 5.048 | 62.17 |
| 26 | 5.063 | 64.33 |
| 28 | 5.073 | 65.91 |
| 30 | 5.077 | 66.69 |
| all | 5.106 | 79.27 |

A complete set of bands would give about the cell's 136 electrons, so 57 are missing, all in transitions above 25.57 eV. One electron's strength at the energy ΔE adds (4π e² ħ²/mV)/ΔE² = 4.44 eV²/ΔE² to the static permittivity. So the permittivity here is too low, by at most 57 × 4.44/25.57² = 0.39, and by less as far as those transitions lie higher.

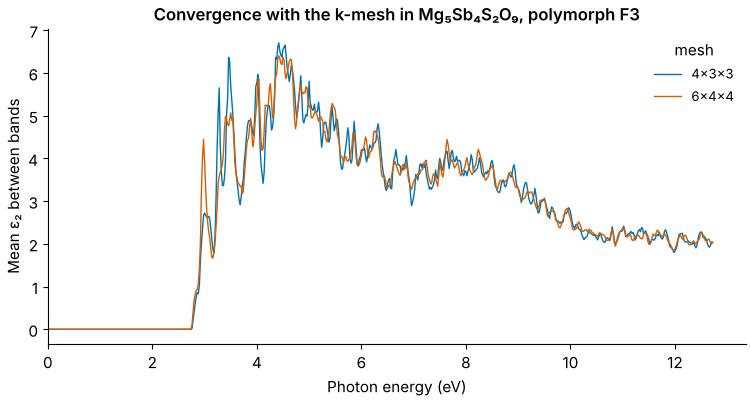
The mean ε₂ of transitions between bands on each k-mesh, as calculated, with no shift and no further smoothing.

#### The gap

The band edges were sought on the finer mesh and in a further run at the held density, at Γ and at the band edges' own points. These are VASP's levels in eV round the gap, where the edges and the least direct gap lie.

```
 k-point     2 :      -0.5000   -0.5000   -0.5000
  band No.  band energies     occupation
     67       3.3527      2.00000
     68       3.5048      2.00000
     69       6.2827      0.00000
     70       6.6842      0.00000
 k-point     3 :       0.0000   -0.5000    0.0000
  band No.  band energies     occupation
     67       2.8795      2.00000
     68       3.1179      2.00000
     69       6.0989      0.00000
     70       6.7191      0.00000
 k-point     1 :       0.5000    0.0000    0.5000
  band No.  band energies     occupation
     67       3.2712      2.00000
     68       3.3889      2.00000
     69       6.1198      0.00000
     70       6.6131      0.00000
```

So r²SCAN+rVV10 has the valence top at (-0.5, -0.5, -0.5) and the conduction bottom at (0, -0.5, 0), and its gap is 6.0989 − 3.5048 = 2.594 eV. The least direct gap is 2.731 eV, at (0.5, 0, 0.5).

A semilocal functional tends to make gaps too narrow, so the levels were calculated again in the hybrid HSE06. A gap needs fewer k-points than a spectrum does. It was run at 500 eV on a 3×3×2 mesh, with the band edges' own points added at no weight where the mesh lacks them. r²SCAN was run first with the same settings and no rVV10, to give the starting orbitals and a gap to compare with.

```
 k-point    11 :      -0.5000   -0.5000   -0.5000
  band No.  band energies     occupation
     67       3.3726      2.00000
     68       3.5213      1.99540
     69       6.3213      0.00000
     70       6.7258      0.00000
 k-point    12 :       0.0000   -0.5000    0.0000
  band No.  band energies     occupation
     67       2.9004      2.00000
     68       3.1359      2.00000
     69       6.1483      0.00000
     70       6.7627      0.00000
```

Its gap is 6.1483 − 3.5213 = 2.627 eV, and its least direct gap among these few points 2.800 eV. The hybrid then took these settings and cycles.

```
ENCUT = 500
NBANDS = 80
GGA = PE
LHFCALC = True
HFSCREEN = 0.20787
PRECFOCK = Fast
```

```
       N       E                     dE             d eps       ncg     rms          rms(c)
DAV:   1    -0.137746795262E+03   -0.13775E+03   -0.26483E+00  3364   0.150E+01    0.704E-01
DAV:   2    -0.137777012824E+03   -0.30218E-01   -0.22307E-01  3464   0.709E+00    0.817E-01
DAV:   3    -0.137776659483E+03    0.35334E-03   -0.24507E-02  3300   0.151E+00    0.687E-01
DAV:   4    -0.137776001149E+03    0.65833E-03   -0.38729E-03  2696   0.643E-01    0.516E-01
DAV:   5    -0.137775603327E+03    0.39782E-03   -0.73173E-04  1472   0.495E-01    0.387E-01
DAV:   6    -0.137775376969E+03    0.22636E-03   -0.83795E-04  1428   0.610E-01    0.295E-01
DAV:   7    -0.137775262750E+03    0.11422E-03   -0.57545E-04  1256   0.559E-01
   1 F= -.13777526E+03 E0= -.13777526E+03  d E =-.271363E-13
```

These are its levels at every point that was run.

```
 k-point     1 :       0.0000    0.0000    0.0000
  band No.  band energies     occupation
     67       2.5071      2.00000
     68       2.6263      2.00000
     69       6.5347      0.00000
     70       7.1081      0.00000
 k-point     2 :       0.3333    0.0000    0.0000
  band No.  band energies     occupation
     67       2.8052      2.00000
     68       2.9421      2.00000
     69       6.4908      0.00000
     70       6.8614      0.00000
 k-point     3 :       0.0000    0.3333    0.0000
  band No.  band energies     occupation
     67       2.4483      2.00000
     68       2.6519      2.00000
     69       6.3992      0.00000
     70       6.9135      0.00000
 k-point     4 :       0.3333    0.3333    0.0000
  band No.  band energies     occupation
     67       2.8267      2.00000
     68       3.0065      2.00000
     69       6.4024      0.00000
     70       6.8988      0.00000
 k-point     5 :      -0.3333    0.3333    0.0000
  band No.  band energies     occupation
     67       2.9038      2.00000
     68       3.0007      2.00000
     69       6.6314      0.00000
     70       6.9084      0.00000
 k-point     6 :       0.0000    0.0000    0.5000
  band No.  band energies     occupation
     67       2.3642      2.00000
     68       2.6687      2.00000
     69       6.4597      0.00000
     70       6.9472      0.00000
 k-point     7 :       0.3333    0.0000    0.5000
  band No.  band energies     occupation
     67       2.7928      2.00000
     68       2.9574      2.00000
     69       6.3451      0.00000
     70       6.6257      0.00000
 k-point     8 :       0.0000    0.3333    0.5000
  band No.  band energies     occupation
     67       2.4207      2.00000
     68       2.6771      2.00000
     69       6.4678      0.00000
     70       6.9392      0.00000
 k-point     9 :       0.3333    0.3333    0.5000
  band No.  band energies     occupation
     67       2.8195      2.00000
     68       3.0255      2.00000
     69       6.4163      0.00000
     70       6.9600      0.00000
 k-point    10 :      -0.3333    0.3333    0.5000
  band No.  band energies     occupation
     67       2.7858      2.00000
     68       2.9565      2.00000
     69       6.5640      0.00000
     70       6.8016      0.00000
 k-point    11 :      -0.5000   -0.5000   -0.5000
  band No.  band energies     occupation
     67       2.9893      2.00000
     68       3.1569      1.61617
     69       6.4812      0.00000
     70       6.8992      0.00000
 k-point    12 :       0.0000   -0.5000    0.0000
  band No.  band energies     occupation
     67       2.4098      2.00000
     68       2.7036      2.00000
     69       6.3241      0.00000
     70       6.9350      0.00000
```

Filled bands are counted from the number of electrons, so the lower half of each point's levels is filled. VASP prints other occupations for some, since it smears them, and points of no weight don't set its Fermi level.

The valence top lies at (-0.5, -0.5, -0.5) and the conduction bottom at (0, -0.5, 0), so the gap is 6.3241 − 3.1569 = 3.167 eV. Among these points the least direct gap is 3.324 eV, at (-0.5, -0.5, -0.5). At the same settings the hybrid thus changes the gap by +0.540 eV. Those settings, with no rVV10, a lower cutoff and fewer points, take the gap from r²SCAN+rVV10's 2.594 to 2.627 eV, which no error bar here covers. Against the gap of the spectrum's own bands, HSE06's lies 3.1672 − 2.5941 = 0.5731 eV higher. Moving all their empty levels up by that puts their least direct gap at 2.731 + 0.573 = 3.30 eV.

For an error bar both were run again on a 3×2×2 mesh. First r²SCAN, then HSE06:

```
 k-point     9 :      -0.5000   -0.5000   -0.5000
  band No.  band energies     occupation
     67       3.3737      2.00000
     68       3.5227      2.00000
     69       6.3220      0.00000
     70       6.7258      0.00000
 k-point     3 :       0.0000    0.5000    0.0000
  band No.  band energies     occupation
     67       2.9017      2.00000
     68       3.1363      2.00000
     69       6.1483      0.00000
     70       6.7632      0.00000
```

```
 k-point     9 :      -0.5000   -0.5000   -0.5000
  band No.  band energies     occupation
     67       2.9920      2.00000
     68       3.1589      1.52364
     69       6.4829      0.00000
     70       6.9005      0.00000
 k-point     3 :       0.0000    0.5000    0.0000
  band No.  band energies     occupation
     67       2.4116      2.00000
     68       2.7043      2.00000
     69       6.3260      0.00000
     70       6.9369      0.00000
```

Here the gaps are 6.1483 − 3.5227 = 2.626 eV and 6.3260 − 3.1589 = 3.167 eV, so the hybrid's change is +0.542 eV. HSE06's gaps on the two meshes differ by |3.1672 − 3.1671| = 0.0001 eV.

Heavy atoms' orbitals make up part of the band edges, so r²SCAN was also run with spinors and spin–orbit coupling, self-consistently on a 3×2×2 mesh with the band edges' own points added. These are the edges without the coupling, and then with it, where each level holds one electron.

```
 k-point     9 :      -0.5000   -0.5000   -0.5000
  band No.  band energies     occupation
     67       3.3729      2.00000
     68       3.5218      2.00000
     69       6.3213      0.00000
     70       6.7252      0.00000
 k-point     3 :       0.0000    0.5000    0.0000
  band No.  band energies     occupation
     67       2.9010      2.00000
     68       3.1356      2.00000
     69       6.1476      0.00000
     70       6.7626      0.00000
```

```
 k-point    13 :      -0.5000   -0.5000   -0.5000
  band No.  band energies     occupation
    133       3.3719      1.00000
    134       3.3719      1.00000
    135       3.5216      0.95856
    136       3.5216      0.95855
    137       6.2974      0.00000
    138       6.2974      0.00000
    139       6.7071      0.00000
    140       6.7071      0.00000
 k-point     4 :       0.0000    0.5000    0.0000
  band No.  band energies     occupation
    133       2.8995      1.00000
    134       2.8995      1.00000
    135       3.1353      1.00000
    136       3.1353      1.00000
    137       6.1251      0.00000
    138       6.1251      0.00000
    139       6.7571      0.00000
    140       6.7571      0.00000
```

The gap goes from 6.1476 − 3.5218 = 2.626 eV to 6.1251 − 3.5216 = 2.603 eV, a change of -0.022 eV. Added to HSE06's gap, that gives 3.14 eV. The spectrum below leaves the coupling out.

#### Which transitions are allowed

A transition's oscillator strength along an axis is f = ΔE |r|² / (ħ²/2m), with r the dipole between its two states, read from VASP's file WAVEDER. It is added up over degenerate levels, for one spin. ħ²/2m is 3.810 eV Å². Here and below, physical constants are CODATA's. V1 is the highest filled band and C1 the lowest empty one. Here a transition counts as allowed if f reaches 0.05 along some axis, as forbidden if it stays under 0.001, and as weak in between. These are the lowest at the points of the further run, among those from at most the 11 highest filled bands to at most the 7 lowest empty ones, with r²SCAN+rVV10's own energies.

At (0.5, 0, 0.5):

| ΔE (eV) | From | To | r² along x, y, z (Å²) | f along x | f along y | f along z | Kind |
| --- | --- | --- | --- | --- | --- | --- | --- |
| 2.731 | V1 (S p 32%, O p 31%, Sb s 21% and Sb p 12%) | C1 (Sb p 44% and O p 27%) | 0.5145, 0.3765, 0.0142 | 0.3688 | 0.2698 | 0.0102 | allowed |
| 2.849 | V2 (S p 48%, Sb p 20%, O p 13% and Sb s 12%) | C1 (Sb p 44% and O p 27%) | 0.7793, 0.2909, 0.0476 | 0.5827 | 0.2175 | 0.0355 | allowed |
| 3.224 | V1 (S p 32%, O p 31%, Sb s 21% and Sb p 12%) | C2 (Sb p 41% and O p 28%) | 1.2244, 0.1564, 0.0666 | 1.0362 | 0.1324 | 0.0563 | allowed |
| 3.333 | V3 (O p 38%, S p 38% and Sb p 11%) | C1 (Sb p 44% and O p 27%) | 0.0001, 0.0478, 0.0292 | 0.0001 | 0.0418 | 0.0255 | weak |
| 3.342 | V2 (S p 48%, Sb p 20%, O p 13% and Sb s 12%) | C2 (Sb p 41% and O p 28%) | 0.0127, 0.2682, 0.0435 | 0.0111 | 0.2352 | 0.0381 | allowed |
| 3.508 | V4 (O p 51% and S p 31%) | C1 (Sb p 44% and O p 27%) | 0.0351, 0.0003, 0.0043 | 0.0324 | 0.0003 | 0.0040 | weak |
| 3.532 | V1 (S p 32%, O p 31%, Sb s 21% and Sb p 12%) | C3 (Sb p 60% and O p 12%) | 0.0491, 0.2116, 0.0007 | 0.0455 | 0.1961 | 0.0006 | allowed |
| 3.649 | V2 (S p 48%, Sb p 20%, O p 13% and Sb s 12%) | C3 (Sb p 60% and O p 12%) | 0.6433, 0.1379, 0.0097 | 0.6162 | 0.1321 | 0.0093 | allowed |
| 3.795 | V1 (S p 32%, O p 31%, Sb s 21% and Sb p 12%) | C4 (Sb p 50% and O p 23%) | 0.1577, 0.0271, 0.0011 | 0.1571 | 0.0270 | 0.0011 | allowed |
| 3.826 | V3 (O p 38%, S p 38% and Sb p 11%) | C2 (Sb p 41% and O p 28%) | 0.0434, 0.0178, 0.1062 | 0.0436 | 0.0178 | 0.1066 | allowed |
| 3.913 | V2 (S p 48%, Sb p 20%, O p 13% and Sb s 12%) | C4 (Sb p 50% and O p 23%) | 0.2990, 0.0070, 0.0104 | 0.3071 | 0.0072 | 0.0107 | allowed |
| 3.933 | V5 (O p 59%, S p 17% and Sb p 13%) | C1 (Sb p 44% and O p 27%) | 0.0019, 0.1594, 0.2030 | 0.0020 | 0.1646 | 0.2096 | allowed |

At (-0.5, -0.5, -0.5):

| ΔE (eV) | From | To | r² along x, y, z (Å²) | f along x | f along y | f along z | Kind |
| --- | --- | --- | --- | --- | --- | --- | --- |
| 2.778 | V1 (S p 39%, O p 25%, Sb s 17% and Sb p 14%) | C1 (Sb p 53% and O p 19%) | 0.0390, 0.0004, 0.0086 | 0.0284 | 0.0003 | 0.0063 | weak |
| 2.930 | V2 (S p 43%, O p 24%, Sb p 15% and Sb s 13%) | C1 (Sb p 53% and O p 19%) | 1.4718, 0.0059, 0.0000 | 1.1318 | 0.0045 | 0.0000 | allowed |
| 3.179 | V1 (S p 39%, O p 25%, Sb s 17% and Sb p 14%) | C2 (Sb p 46% and O p 27%) | 0.0059, 0.8183, 0.0250 | 0.0049 | 0.6828 | 0.0209 | allowed |
| 3.331 | V2 (S p 43%, O p 24%, Sb p 15% and Sb s 13%) | C2 (Sb p 46% and O p 27%) | 0.0256, 0.0223, 0.0640 | 0.0224 | 0.0195 | 0.0559 | allowed |
| 3.486 | V3 (O p 45% and S p 36%) | C1 (Sb p 53% and O p 19%) | 0.2630, 0.1905, 0.0018 | 0.2406 | 0.1743 | 0.0016 | allowed |
| 3.533 | V1 (S p 39%, O p 25%, Sb s 17% and Sb p 14%) | C3 (Sb p 41%, O p 31% and Sb d 10%) | 0.4312, 0.1857, 0.0025 | 0.3998 | 0.1721 | 0.0024 | allowed |
| 3.685 | V2 (S p 43%, O p 24%, Sb p 15% and Sb s 13%) | C3 (Sb p 41%, O p 31% and Sb d 10%) | 0.4900, 0.0468, 0.0199 | 0.4738 | 0.0453 | 0.0193 | allowed |
| 3.888 | V3 (O p 45% and S p 36%) | C2 (Sb p 46% and O p 27%) | 0.1217, 0.0061, 0.0056 | 0.1241 | 0.0062 | 0.0057 | allowed |
| 3.894 | V4 (O p 58% and S p 22%) | C1 (Sb p 53% and O p 19%) | 0.0747, 0.0658, 0.1238 | 0.0763 | 0.0672 | 0.1265 | allowed |
| 3.920 | V1 (S p 39%, O p 25%, Sb s 17% and Sb p 14%) | C4 (Sb p 55% and O p 19%) | 0.0014, 0.0177, 0.0141 | 0.0014 | 0.0182 | 0.0145 | weak |
| 4.000 | V5 (O p 51%, S p 24% and Sb p 12%) | C1 (Sb p 53% and O p 19%) | 0.0111, 0.1408, 0.3152 | 0.0117 | 0.1478 | 0.3310 | allowed |
| 4.049 | V1 (S p 39%, O p 25%, Sb s 17% and Sb p 14%) | C5 (Sb p 54% and O p 25%) | 0.3535, 0.0201, 0.0161 | 0.3757 | 0.0214 | 0.0171 | allowed |

At (0, -0.5, 0):

| ΔE (eV) | From | To | r² along x, y, z (Å²) | f along x | f along y | f along z | Kind |
| --- | --- | --- | --- | --- | --- | --- | --- |
| 2.981 | V1 (O p 43%, S p 29%, Sb p 13% and Sb s 10%) | C1 (Sb p 48% and O p 32%) | 0.0017, 0.0979, 0.0403 | 0.0013 | 0.0766 | 0.0315 | allowed |
| 3.219 | V2 (S p 50% and O p 32%) | C1 (Sb p 48% and O p 32%) | 0.0079, 0.0341, 0.0004 | 0.0067 | 0.0289 | 0.0003 | weak |
| 3.406 | V3 (S p 34%, O p 32%, Sb s 14% and Sb p 14%) | C1 (Sb p 48% and O p 32%) | 0.3626, 0.2131, 0.0453 | 0.3242 | 0.1905 | 0.0405 | allowed |
| 3.601 | V1 (O p 43%, S p 29%, Sb p 13% and Sb s 10%) | C2 (Sb p 48%, O p 21% and Sb d 13%) | 0.0010, 0.0775, 0.0808 | 0.0010 | 0.0732 | 0.0764 | allowed |
| 3.771 | V4 (O p 60%, Sb p 16% and Sb s 11%) | C1 (Sb p 48% and O p 32%) | 0.1094, 0.0004, 0.0016 | 0.1083 | 0.0004 | 0.0015 | allowed |
| 3.791 | V1 (O p 43%, S p 29%, Sb p 13% and Sb s 10%) | C3 (Sb p 46%, O p 25% and Sb d 11%) | 0.0043, 0.4008, 0.1805 | 0.0043 | 0.3988 | 0.1796 | allowed |
| 3.840 | V2 (S p 50% and O p 32%) | C2 (Sb p 48%, O p 21% and Sb d 13%) | 0.0880, 0.0170, 0.0000 | 0.0887 | 0.0171 | 0.0000 | allowed |
| 3.843 | V5 (O p 58% and S p 33%) | C1 (Sb p 48% and O p 32%) | 0.0332, 0.0742, 0.1346 | 0.0335 | 0.0749 | 0.1358 | allowed |
| 4.026 | V3 (S p 34%, O p 32%, Sb s 14% and Sb p 14%) | C2 (Sb p 48%, O p 21% and Sb d 13%) | 0.7874, 0.4818, 0.0164 | 0.8321 | 0.5091 | 0.0174 | allowed |
| 4.029 | V2 (S p 50% and O p 32%) | C3 (Sb p 46%, O p 25% and Sb d 11%) | 0.0253, 0.0029, 0.0025 | 0.0267 | 0.0031 | 0.0026 | weak |
| 4.216 | V3 (S p 34%, O p 32%, Sb s 14% and Sb p 14%) | C3 (Sb p 46%, O p 25% and Sb d 11%) | 0.0422, 0.1239, 0.0003 | 0.0467 | 0.1371 | 0.0003 | allowed |
| 4.306 | V6 (O p 86%) | C1 (Sb p 48% and O p 32%) | 0.0106, 0.0089, 0.0137 | 0.0120 | 0.0100 | 0.0155 | weak |

At Γ:

| ΔE (eV) | From | To | r² along x, y, z (Å²) | f along x | f along y | f along z | Kind |
| --- | --- | --- | --- | --- | --- | --- | --- |
| 3.238 | V1 (O p 36%, S p 32%, Sb s 15% and Sb p 12%) | C1 (Sb p 40% and O p 34%) | 0.0068, 0.1397, 0.0257 | 0.0058 | 0.1187 | 0.0219 | allowed |
| 3.377 | V2 (O p 45%, S p 21%, Sb p 18% and Sb s 12%) | C1 (Sb p 40% and O p 34%) | 0.0031, 0.1157, 0.0299 | 0.0027 | 0.1026 | 0.0265 | allowed |
| 3.625 | V3 (O p 51% and S p 35%) | C1 (Sb p 40% and O p 34%) | 0.0187, 0.0066, 0.0052 | 0.0178 | 0.0063 | 0.0049 | weak |
| 3.837 | V1 (O p 36%, S p 32%, Sb s 15% and Sb p 12%) | C2 (Sb p 50% and O p 22%) | 0.3529, 0.4786, 0.0418 | 0.3554 | 0.4819 | 0.0421 | allowed |
| 3.911 | V4 (O p 55% and S p 22%) | C1 (Sb p 40% and O p 34%) | 0.0154, 0.1193, 0.0019 | 0.0158 | 0.1225 | 0.0019 | allowed |
| 3.924 | V5 (O p 55% and S p 27%) | C1 (Sb p 40% and O p 34%) | 0.0358, 0.1445, 0.0777 | 0.0369 | 0.1488 | 0.0800 | allowed |
| 3.971 | V1 (O p 36%, S p 32%, Sb s 15% and Sb p 12%) | C3 (Sb p 53%, O p 16% and S p 13%) | 0.3776, 0.1126, 0.0029 | 0.3936 | 0.1174 | 0.0031 | allowed |
| 3.975 | V2 (O p 45%, S p 21%, Sb p 18% and Sb s 12%) | C2 (Sb p 50% and O p 22%) | 0.1976, 0.3100, 0.0530 | 0.2062 | 0.3235 | 0.0553 | allowed |
| 4.109 | V2 (O p 45%, S p 21%, Sb p 18% and Sb s 12%) | C3 (Sb p 53%, O p 16% and S p 13%) | 0.0049, 0.4210, 0.2370 | 0.0053 | 0.4540 | 0.2556 | allowed |
| 4.218 | V6 (O p 74% and S p 11%) | C1 (Sb p 40% and O p 34%) | 0.0659, 0.0196, 0.1093 | 0.0729 | 0.0217 | 0.1210 | allowed |
| 4.224 | V3 (O p 51% and S p 35%) | C2 (Sb p 50% and O p 22%) | 0.2920, 0.1586, 0.0003 | 0.3237 | 0.1758 | 0.0003 | allowed |
| 4.358 | V3 (O p 51% and S p 35%) | C3 (Sb p 53%, O p 16% and S p 13%) | 0.0561, 0.0332, 0.0012 | 0.0642 | 0.0379 | 0.0013 | allowed |

The lowest transition, at (0.5, 0, 0.5), goes from S p 32%, O p 31%, Sb s 21% and Sb p 12% to Sb p 44% and O p 27%. It is allowed, with f = 0.369 along x.

#### The spectrum

These are rows of VASP's imaginary part, every 0.1 eV and then every 0.5, on the 6×4×4 mesh, from just under the gap, before any shift.

```
  frequency dependent IMAGINARY DIELECTRIC FUNCTION (independent particle, no local field effects) density-density
     E(ev)      X         Y         Z        XY        YZ        ZX
    2.500000    0.000000    0.000000    0.000000    0.000000    0.000000    0.000000
    2.600000    0.000000    0.000000    0.000000    0.000000    0.000000    0.000000
    2.700000    0.000000    0.000000    0.000000    0.000000    0.000000    0.000000
    2.800000    1.406944    0.478630    0.197953    0.506741    0.073604   -0.062014
    2.900000    3.062191    0.843923    0.292178    0.938488    0.122492    0.069344
    3.000000    8.984800    2.319987    0.419192    2.334960    0.139062    0.137630
    3.100000    4.030859    1.827866    0.637731    1.020504    0.087894   -0.118376
    3.200000    3.354638    2.282688    0.413398    0.274720   -0.166302   -0.227602
    3.300000    5.803339    4.343193    0.870226    0.222301   -0.040942   -0.383138
    3.400000    7.881272    5.799275    1.361197    0.993314    0.507857   -0.207293
    3.500000    8.349354    5.535797    1.516560    2.116199   -0.091744   -0.973258
    3.600000    6.406420    3.537181    1.110746    0.789687    0.124124   -0.471109
    3.700000    5.713017    3.317507    1.066489    0.288646    0.168898   -0.263637
    3.800000    5.312820    5.694675    1.692479    1.803288    0.150646   -0.448954
    3.900000    6.407658    5.974453    1.696429    2.478314   -0.284334   -0.788170
    4.000000    6.178191    6.746296    2.955511    1.841905    0.965537   -0.361651
    4.100000    4.755937    5.514862    2.287500   -0.222403    0.991494   -0.204292
    4.200000    5.815821    6.804842    3.020040   -1.200918    0.832118   -0.951718
    4.300000    6.303682    5.266336    3.167019   -0.465942    0.699342   -1.070964
    4.400000    7.009687    7.642517    4.385715   -1.285815    1.479272   -0.853850
    4.500000    7.191458    7.659526    4.359368   -0.943321    1.271893   -1.461721
    4.600000    8.078944    6.577034    3.797941   -0.539936    0.893914   -1.451142
    4.700000    7.056965    5.990794    3.363834   -1.294802    1.327346   -0.544943
    4.800000    6.147322    6.172457    3.862248   -0.975795    1.184091   -0.595761
    4.900000    5.953608    6.272160    4.544559   -0.839727    0.754463   -0.328627
    5.000000    5.371630    6.117918    4.013263   -0.841495    1.146969   -0.290157
    5.100000    5.683884    5.725271    3.764090   -1.141927    0.610333    0.098668
    5.200000    5.297772    5.303780    4.328340   -0.976721    0.703467    0.248170
    5.300000    4.626303    5.050536    4.448270   -0.671531    0.756505   -0.120486
    5.400000    5.371976    5.046482    4.487208   -0.062630    0.504721    0.379485
    5.500000    4.523116    5.226786    5.661999   -0.143573    0.807665    0.540306
    5.600000    3.430637    4.187135    4.617711   -0.371076    0.464695    0.341490
    5.700000    3.926113    3.882833    4.247356   -0.540840    0.344872    0.042278
    5.800000    3.837592    3.842478    4.744739   -0.193999    0.453757   -0.003094
    5.900000    4.203601    3.375069    4.464202    0.061165    0.462085    0.191937
    6.000000    3.945062    3.474177    4.834373    0.037922    0.463502   -0.041271
    6.100000    4.591921    3.669478    5.087233    0.087333    0.277316    0.551760
    6.200000    3.736755    3.186032    5.492582   -0.089320    0.079471    0.488311
    6.300000    3.832807    3.675569    6.243961    0.311164    0.361213    0.356004
    6.400000    3.103226    3.136558    4.400693    0.318873    0.006384    0.078181
    6.500000    2.819073    2.991677    4.065289    0.248235   -0.046860    0.151442
    6.600000    3.254910    3.390030    4.612972    0.425182   -0.104468    0.442336
    6.700000    3.139431    3.431876    4.570806    0.373681    0.115416    0.384938
    6.800000    3.772321    3.413931    4.461470    0.295259    0.171136    0.503465
    6.900000    3.357511    3.081168    4.057319    0.250303    0.008670    0.431146
    7.000000    3.221673    3.175899    3.992863    0.074969   -0.258913    0.265160
    7.100000    3.276271    3.379008    4.213309    0.117193   -0.389489    0.365246
    7.200000    3.541530    3.595351    4.624155    0.199967   -0.197394   -0.189730
    7.300000    3.299448    2.993878    4.145958    0.224201   -0.231067   -0.148056
    7.400000    2.961501    3.107911    4.711902    0.113692   -0.260074    0.082268
    7.500000    3.116289    3.525215    5.287750    0.155916   -0.317048    0.110536
    7.600000    3.106575    3.854541    5.075845    0.108506   -0.044341    0.061232
    7.700000    3.170323    3.543226    4.997997    0.220970    0.015360    0.337448
    7.800000    3.212904    3.577184    4.659389    0.410034   -0.031598    0.494864
    7.900000    2.876808    3.309097    4.572595    0.307706    0.261394    0.654551
    8.000000    3.242889    3.656572    4.874910    0.385089    0.276878    0.598955
    8.100000    3.038136    3.394865    4.542236    0.547561    0.286269    0.168128
    8.200000    3.060349    3.470376    5.247836    0.562122   -0.104339    0.188135
    8.300000    3.129433    3.498537    5.197983    0.367358   -0.218503    0.228554
    8.400000    2.979546    3.208338    4.396481    0.038055   -0.309008    0.021796
    8.500000    3.206174    3.234072    5.060141    0.039483   -0.273154   -0.084764
    8.600000    2.730145    2.889805    4.129937   -0.206732   -0.189555    0.009733
    8.700000    2.925611    3.165529    4.197374   -0.162250   -0.254732    0.114721
    8.800000    3.012726    3.236047    4.301365   -0.097022   -0.400146    0.044388
    8.900000    2.783522    3.389530    4.443023   -0.097983   -0.384636    0.068941
    9.000000    2.635914    3.076177    4.151706   -0.188088   -0.508375    0.270998
    9.100000    2.499302    2.735004    3.955553   -0.175375   -0.521924    0.228719
    9.200000    2.322276    2.820379    4.373737   -0.071584   -0.696864    0.193491
    9.300000    2.308540    2.657200    4.154653   -0.032276   -0.711089    0.216364
    9.400000    2.176085    2.621722    3.834384    0.073747   -0.624192    0.005466
    9.500000    2.266058    2.688783    4.095412   -0.073409   -0.580828   -0.102626
    9.600000    2.123594    2.428903    3.661077    0.004557   -0.448633   -0.020020
    9.700000    2.145634    2.509997    3.374916   -0.007492   -0.193068   -0.071886
    9.800000    2.009929    2.125465    2.972900   -0.105631   -0.065079    0.016791
    9.900000    2.325363    2.472355    3.524227   -0.130741   -0.169082   -0.170359
   10.000000    2.281692    2.371047    3.136373   -0.143132   -0.111061   -0.111500
   10.100000    2.147178    2.193762    2.686867   -0.151666   -0.120319   -0.076139
   10.200000    2.085055    2.247404    2.843159   -0.139996   -0.173453   -0.071804
   10.300000    2.030629    2.314905    2.680008   -0.007476   -0.218307   -0.158648
   10.400000    2.268623    2.232467    2.437671   -0.204637   -0.187478   -0.012444
   10.500000    2.136167    2.045650    2.380526   -0.030027   -0.207233   -0.118785
   10.600000    2.232656    2.129699    2.316726   -0.119525   -0.251601   -0.051016
   10.700000    2.066493    2.078198    2.069353   -0.217963   -0.189136   -0.129124
   10.800000    2.302341    2.435291    2.278241   -0.219747   -0.204044   -0.025315
   10.900000    2.190390    2.279609    2.018572   -0.264363   -0.117050   -0.002139
   11.000000    2.371008    2.338600    2.451953   -0.107207   -0.213488   -0.104338
   11.100000    2.276615    2.161917    2.083815   -0.241261   -0.156248   -0.155884
   11.200000    2.186223    2.064645    1.973851   -0.125002   -0.143274   -0.059380
   11.300000    2.322976    2.232051    2.062007   -0.143650   -0.189472   -0.167118
   11.400000    2.412562    2.480829    1.855996   -0.034321   -0.261673   -0.183499
   11.500000    2.068410    2.205863    1.704112   -0.132420   -0.129829   -0.157829
   11.600000    2.109876    2.534547    1.915667   -0.109121   -0.079875   -0.137872
   11.700000    2.097458    2.718206    1.855189   -0.086223   -0.063166   -0.142604
   11.800000    2.305630    2.518718    1.871767    0.004376   -0.033057   -0.138260
   11.900000    2.046642    2.195032    1.769774    0.001230    0.023676   -0.085709
   12.000000    1.923292    2.016381    1.651483    0.031107    0.044155   -0.096125
   12.100000    2.287036    2.445093    1.883741    0.017344   -0.033448   -0.051824
   12.200000    2.391727    2.349518    1.891894   -0.103105    0.024167   -0.120362
   12.300000    2.175901    2.036842    1.728829   -0.050496    0.004318   -0.073051
   12.400000    1.960899    2.202749    1.858721   -0.116060    0.029170   -0.074933
   12.500000    2.231726    2.446811    2.020698   -0.081891   -0.049076   -0.079463
   12.600000    2.044920    2.167542    2.003106   -0.093169   -0.008765   -0.046441
   12.700000    1.989311    2.186844    1.779505   -0.048134    0.041904    0.068058
   13.000000    2.080761    1.936439    1.804239    0.041269   -0.033801    0.049563
   13.500000    2.132129    2.121416    1.907237    0.096602   -0.002614   -0.083549
   14.000000    2.060188    2.128088    1.723318    0.080759    0.024399   -0.032343
   14.500000    1.864245    1.872861    1.620818   -0.013661   -0.062617    0.056659
   15.000000    1.749999    1.674750    1.508027    0.125372   -0.074966    0.019401
   15.500000    1.518584    1.333159    1.355239    0.020945    0.019817    0.000746
   16.000000    1.306543    1.284769    1.260256    0.009252   -0.040185   -0.020834
   16.500000    1.181052    1.292517    1.185853   -0.020359   -0.078181   -0.017718
   17.000000    1.087865    1.100548    1.042983   -0.021135    0.006187    0.020055
   17.500000    0.961195    1.027280    0.979572    0.042753   -0.034411    0.017083
   18.000000    0.906781    0.903947    0.927300    0.002956   -0.039564    0.037654
   18.500000    0.826132    0.807439    0.860399   -0.004222   -0.033208    0.034230
   19.000000    0.815850    0.839445    0.847252   -0.049973    0.026702    0.016304
   19.500000    0.739296    0.727382    0.760735   -0.037923   -0.001273    0.008157
   20.000000    0.725267    0.686639    0.728760   -0.047813   -0.020703    0.020635
   20.500000    0.658058    0.622936    0.668816   -0.033026   -0.039646    0.037965
   21.000000    0.578479    0.549748    0.558626   -0.018376   -0.002255   -0.006406
   21.500000    0.548492    0.511473    0.518507   -0.015374    0.001543   -0.016083
   22.000000    0.475281    0.506856    0.492978    0.006726    0.012946    0.001783
   22.500000    0.465893    0.436098    0.461952   -0.014281    0.027873    0.017343
   23.000000    0.399871    0.380935    0.395057   -0.004143    0.018852    0.005242
   23.500000    0.379708    0.372560    0.378039    0.002464    0.012019   -0.007971
   24.000000    0.357841    0.358714    0.353100   -0.011986    0.016842    0.000058
```

Every transition under 30 eV was moved up by the 0.573 eV that brings the gap to HSE06's, with its dipole kept, and ε₁ was found again. That takes the mean static permittivity from 5.10 to 4.73, with principal values from 4.20 to 5.18.

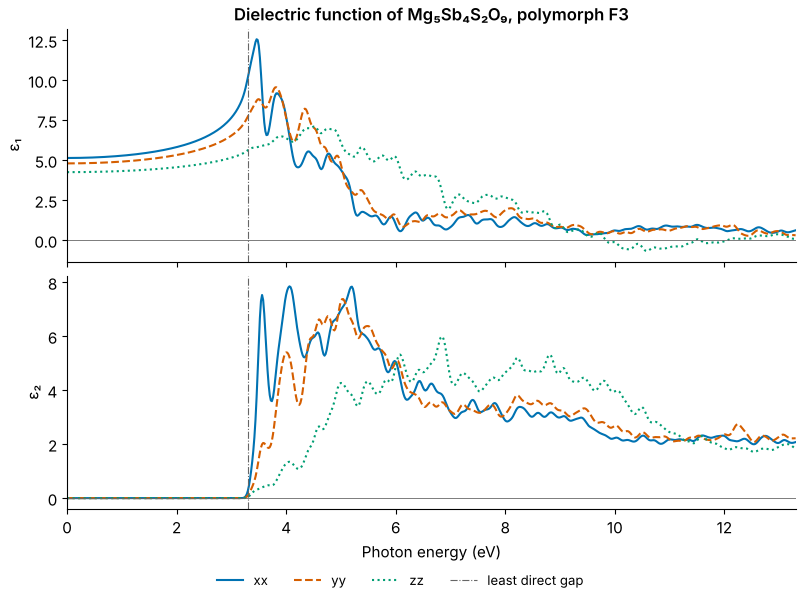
The real (top) and imaginary (bottom) diagonal parts of the dielectric tensor from independent transitions in r²SCAN+rVV10, moved up by 0.57 eV to HSE06's gap, smoothed by 0.05 eV.

The table gives the tensor that results, in the axes above, each value as a mean over 0.02 eV. The complex index is n + ik = √ε, the absorption coefficient is α = 4πk/λ, and the reflectance face on is |(√ε − 1)/(√ε + 1)|². In the table n, k and α are those of the mean of the tensor's diagonal, and R is the mean over its three principal polarisations.

| Energy (eV) | ε₁ xx | ε₁ yy | ε₁ zz | ε₁ xy | ε₁ xz | ε₁ yz | ε₂ xx | ε₂ yy | ε₂ zz | ε₂ xy | ε₂ xz | ε₂ yz | n | k | α (1/µm) | R (%) |
| --- | --- | --- | --- | --- | --- | --- | --- | --- | --- | --- | --- | --- | --- | --- | --- | --- |
| 0.0 | 5.14 | 4.80 | 4.26 | 0.12 | -0.10 | 0.16 | 0.00 | 0.00 | 0.00 | 0.00 | 0.00 | 0.00 | 2.176 | 0.000 | 0.00 | 13.7 |
| 0.5 | 5.18 | 4.83 | 4.27 | 0.13 | -0.10 | 0.16 | 0.00 | 0.00 | 0.00 | 0.00 | 0.00 | 0.00 | 2.182 | 0.000 | 0.00 | 13.8 |
| 1.0 | 5.28 | 4.92 | 4.32 | 0.14 | -0.10 | 0.17 | 0.00 | 0.00 | 0.00 | 0.00 | 0.00 | 0.00 | 2.200 | 0.000 | 0.00 | 14.0 |
| 1.5 | 5.48 | 5.07 | 4.42 | 0.15 | -0.11 | 0.18 | 0.00 | 0.00 | 0.00 | 0.00 | 0.00 | 0.00 | 2.234 | 0.000 | 0.00 | 14.5 |
| 2.0 | 5.82 | 5.33 | 4.56 | 0.19 | -0.13 | 0.20 | 0.00 | 0.00 | 0.00 | 0.00 | 0.00 | 0.00 | 2.288 | 0.000 | 0.00 | 15.3 |
| 2.4 | 6.26 | 5.64 | 4.73 | 0.24 | -0.15 | 0.22 | 0.00 | 0.00 | 0.00 | 0.00 | 0.00 | 0.00 | 2.355 | 0.000 | 0.00 | 16.2 |
| 2.5 | 6.41 | 5.75 | 4.79 | 0.26 | -0.15 | 0.23 | 0.00 | 0.00 | 0.00 | 0.00 | 0.00 | 0.00 | 2.376 | 0.000 | 0.00 | 16.5 |
| 2.6 | 6.58 | 5.86 | 4.84 | 0.28 | -0.16 | 0.23 | 0.00 | 0.00 | 0.00 | 0.00 | 0.00 | 0.00 | 2.400 | 0.000 | 0.00 | 16.8 |
| 2.7 | 6.77 | 5.99 | 4.91 | 0.31 | -0.17 | 0.24 | 0.00 | 0.00 | 0.00 | 0.00 | 0.00 | 0.00 | 2.427 | 0.000 | 0.00 | 17.2 |
| 2.8 | 7.01 | 6.15 | 4.98 | 0.34 | -0.18 | 0.25 | 0.00 | 0.00 | 0.00 | 0.00 | 0.00 | 0.00 | 2.459 | 0.000 | 0.00 | 17.6 |
| 2.9 | 7.29 | 6.32 | 5.06 | 0.39 | -0.19 | 0.26 | 0.00 | 0.00 | 0.00 | 0.00 | 0.00 | 0.00 | 2.495 | 0.000 | 0.00 | 18.1 |
| 3.0 | 7.65 | 6.53 | 5.16 | 0.44 | -0.20 | 0.28 | 0.00 | 0.00 | 0.00 | 0.00 | 0.00 | 0.00 | 2.539 | 0.000 | 0.00 | 18.7 |
| 3.1 | 8.11 | 6.80 | 5.27 | 0.53 | -0.22 | 0.30 | 0.00 | 0.00 | 0.00 | 0.00 | 0.00 | 0.00 | 2.593 | 0.000 | 0.00 | 19.4 |
| 3.2 | 8.78 | 7.14 | 5.40 | 0.67 | -0.23 | 0.32 | 0.00 | 0.00 | 0.00 | 0.00 | 0.00 | 0.00 | 2.666 | 0.000 | 0.00 | 20.3 |
| 3.3 | 10.03 | 7.70 | 5.61 | 0.98 | -0.26 | 0.37 | 0.00 | 0.00 | 0.00 | 0.00 | 0.00 | 0.00 | 2.789 | 0.000 | 0.00 | 21.8 |
| 3.4 | 11.53 | 8.26 | 5.81 | 1.23 | -0.27 | 0.37 | 1.73 | 0.53 | 0.29 | 0.56 | -0.15 | 0.05 | 2.925 | 0.146 | 5.02 | 23.5 |
| 3.5 | 14.35 | 9.24 | 5.85 | 1.81 | -0.09 | 0.43 | 5.64 | 1.39 | 0.32 | 1.60 | 0.28 | 0.21 | 3.157 | 0.388 | 13.77 | 26.2 |
| 3.6 | 5.81 | 8.06 | 5.93 | -0.59 | -0.55 | 0.26 | 6.90 | 2.08 | 0.43 | 1.84 | 0.10 | 0.12 | 2.637 | 0.595 | 21.70 | 24.0 |
| 3.7 | 6.85 | 8.54 | 5.93 | -0.68 | -0.61 | 0.20 | 3.22 | 1.68 | 0.48 | 0.74 | -0.11 | -0.02 | 2.687 | 0.334 | 12.51 | 21.8 |
| 3.8 | 9.75 | 9.88 | 6.40 | -0.09 | -0.68 | 0.42 | 4.21 | 3.01 | 0.51 | 0.32 | -0.37 | -0.21 | 2.977 | 0.433 | 16.67 | 25.3 |
| 3.9 | 8.81 | 9.09 | 6.52 | 0.49 | -0.33 | 0.79 | 5.80 | 4.61 | 0.94 | 0.32 | -0.26 | 0.15 | 2.925 | 0.647 | 25.56 | 25.9 |
| 4.0 | 7.53 | 7.45 | 6.34 | 0.63 | -0.79 | 0.21 | 7.82 | 5.55 | 1.28 | 1.10 | -0.42 | 0.37 | 2.804 | 0.871 | 35.30 | 26.3 |
| 4.1 | 5.62 | 6.13 | 6.09 | -0.54 | -0.20 | 0.49 | 8.21 | 5.13 | 1.37 | 1.75 | -0.89 | 0.00 | 2.613 | 0.938 | 38.98 | 25.7 |
| 4.2 | 4.55 | 6.47 | 6.28 | -0.74 | -0.06 | 0.57 | 6.13 | 3.33 | 1.04 | 0.68 | -0.42 | 0.11 | 2.501 | 0.700 | 29.78 | 23.0 |
| 4.3 | 4.63 | 8.21 | 6.84 | 0.17 | -0.31 | 0.62 | 4.87 | 3.57 | 1.14 | 0.36 | -0.31 | 0.26 | 2.631 | 0.607 | 26.44 | 23.2 |
| 4.4 | 5.73 | 7.88 | 7.04 | 0.02 | -0.43 | 0.60 | 5.40 | 6.04 | 1.87 | 2.08 | -0.52 | 0.15 | 2.746 | 0.808 | 36.04 | 25.5 |
| 4.5 | 4.92 | 6.90 | 7.27 | -1.63 | -0.04 | 1.34 | 5.68 | 5.51 | 1.74 | 1.98 | -0.70 | -0.07 | 2.650 | 0.813 | 37.10 | 26.0 |
| 4.6 | 4.73 | 6.33 | 6.57 | -2.56 | -0.22 | 0.91 | 7.11 | 7.47 | 2.88 | 2.18 | -0.60 | 0.82 | 2.660 | 1.094 | 51.02 | 28.7 |
| 4.7 | 5.04 | 6.48 | 7.00 | -3.01 | -0.66 | 0.68 | 4.66 | 6.11 | 2.35 | -0.72 | -0.65 | 1.07 | 2.621 | 0.835 | 39.76 | 24.8 |
| 4.8 | 5.74 | 5.03 | 6.98 | -1.31 | -0.28 | 0.51 | 6.26 | 6.78 | 3.17 | -1.06 | -0.99 | 0.74 | 2.639 | 1.024 | 49.79 | 26.5 |
| 4.9 | 4.81 | 5.59 | 7.23 | -1.29 | 0.12 | 0.85 | 6.39 | 5.71 | 3.64 | -0.54 | -0.98 | 0.90 | 2.622 | 1.000 | 49.67 | 26.2 |
| 5.0 | 4.40 | 4.61 | 6.01 | -0.87 | -0.22 | 0.28 | 7.11 | 7.70 | 4.34 | -1.30 | -1.08 | 1.50 | 2.561 | 1.245 | 63.12 | 28.0 |
| 5.1 | 3.90 | 3.13 | 5.28 | -0.42 | 0.41 | -0.11 | 7.21 | 7.28 | 4.07 | -0.70 | -1.39 | 1.01 | 2.401 | 1.289 | 66.61 | 27.8 |
| 5.2 | 2.84 | 3.20 | 5.40 | -0.94 | 1.10 | 0.35 | 8.21 | 6.72 | 3.93 | -0.81 | -1.23 | 1.11 | 2.363 | 1.330 | 70.12 | 28.6 |
| 5.3 | 1.09 | 2.75 | 5.25 | -0.39 | 1.00 | -0.18 | 6.07 | 5.54 | 2.97 | -1.24 | -0.38 | 1.34 | 2.093 | 1.161 | 62.36 | 25.1 |
| 5.4 | 1.84 | 3.18 | 5.92 | -0.13 | 0.87 | -0.49 | 6.28 | 6.51 | 4.16 | -1.06 | -0.59 | 1.10 | 2.277 | 1.240 | 67.88 | 27.3 |
| 5.5 | 1.70 | 2.65 | 5.16 | -0.03 | 0.76 | -0.24 | 5.93 | 6.37 | 4.45 | -0.69 | -0.57 | 0.90 | 2.190 | 1.275 | 71.07 | 26.9 |
| 5.6 | 1.48 | 1.69 | 4.84 | -0.21 | 1.08 | -0.61 | 5.39 | 6.05 | 3.99 | -0.94 | -0.22 | 1.14 | 2.057 | 1.250 | 70.96 | 26.2 |
| 5.7 | 1.37 | 1.63 | 5.20 | 0.19 | 0.91 | -0.58 | 5.82 | 5.69 | 3.78 | -1.11 | 0.20 | 0.46 | 2.064 | 1.235 | 71.34 | 26.1 |
| 5.8 | 0.73 | 1.68 | 5.28 | 0.58 | 0.52 | -0.30 | 4.87 | 5.44 | 4.56 | -0.91 | 0.10 | 0.81 | 2.017 | 1.228 | 72.21 | 25.8 |
| 5.9 | 1.64 | 1.24 | 4.80 | 0.81 | 0.85 | -0.68 | 4.65 | 4.51 | 4.15 | -0.42 | 0.00 | 0.59 | 1.960 | 1.132 | 67.70 | 24.1 |
| 6.0 | 0.95 | 1.71 | 5.51 | 0.42 | 0.67 | -0.49 | 5.40 | 5.26 | 4.98 | -0.01 | 0.38 | 0.51 | 2.074 | 1.257 | 76.42 | 26.8 |
| 6.1 | 0.42 | 0.58 | 4.09 | 0.08 | 0.35 | -0.73 | 4.15 | 4.67 | 5.42 | -0.39 | 0.41 | 0.55 | 1.835 | 1.294 | 79.97 | 26.2 |
| 6.2 | 1.26 | 0.92 | 3.72 | 0.26 | 0.17 | -0.65 | 3.47 | 4.10 | 4.52 | -0.41 | 0.29 | 0.41 | 1.796 | 1.122 | 70.51 | 22.0 |
| 6.3 | 1.53 | 1.18 | 4.13 | 0.56 | 0.20 | -0.46 | 3.81 | 3.92 | 4.11 | -0.51 | -0.05 | 0.43 | 1.850 | 1.067 | 68.14 | 21.5 |
| 6.4 | 2.09 | 1.24 | 4.30 | 0.68 | 0.45 | -0.55 | 4.42 | 3.83 | 4.96 | -0.10 | 0.01 | 0.43 | 1.953 | 1.128 | 73.14 | 23.0 |
| 6.5 | 1.03 | 1.23 | 4.05 | 0.47 | 0.36 | -0.63 | 3.86 | 3.22 | 4.49 | 0.07 | 0.15 | 0.43 | 1.801 | 1.070 | 70.51 | 21.4 |
| 6.6 | 1.58 | 1.65 | 4.09 | 0.41 | 0.68 | -0.77 | 4.13 | 3.61 | 4.88 | 0.01 | 0.03 | 0.36 | 1.911 | 1.101 | 73.66 | 22.2 |
| 6.7 | 0.72 | 1.35 | 3.94 | 0.34 | 0.28 | -0.73 | 4.07 | 3.34 | 4.87 | 0.03 | 0.29 | 0.21 | 1.811 | 1.130 | 76.74 | 22.5 |
| 6.8 | 1.04 | 1.86 | 3.88 | 0.52 | 0.19 | -0.60 | 3.93 | 3.49 | 6.06 | -0.11 | 0.39 | 0.00 | 1.909 | 1.177 | 81.11 | 23.0 |
| 6.9 | 0.58 | 1.34 | 2.03 | 0.57 | 0.14 | -0.63 | 3.71 | 3.55 | 5.95 | 0.55 | 0.35 | 0.39 | 1.719 | 1.281 | 89.59 | 24.3 |
| 7.0 | 0.90 | 1.58 | 2.06 | 0.25 | 0.27 | -0.70 | 3.24 | 3.29 | 4.23 | 0.32 | 0.16 | -0.01 | 1.644 | 1.091 | 77.38 | 20.2 |
| 7.1 | 1.25 | 1.78 | 2.81 | 0.27 | 0.36 | -0.63 | 2.85 | 3.04 | 4.19 | 0.26 | 0.17 | -0.13 | 1.707 | 0.984 | 70.80 | 18.1 |
| 7.2 | 1.43 | 1.92 | 2.84 | 0.15 | 0.29 | -0.34 | 3.32 | 3.59 | 4.71 | 0.41 | 0.47 | 0.02 | 1.796 | 1.078 | 78.69 | 20.0 |
| 7.3 | 1.63 | 1.49 | 2.42 | -0.03 | 0.19 | -0.47 | 3.19 | 3.26 | 4.46 | 0.30 | 0.41 | 0.13 | 1.721 | 1.057 | 78.19 | 19.2 |
| 7.4 | 1.38 | 1.58 | 2.38 | 0.09 | 0.04 | -0.62 | 3.75 | 3.28 | 4.24 | 0.35 | 0.48 | 0.16 | 1.722 | 1.090 | 81.77 | 20.1 |
| 7.5 | 0.92 | 1.68 | 2.31 | -0.11 | -0.15 | -0.77 | 3.11 | 3.21 | 3.83 | 0.24 | 0.35 | -0.07 | 1.642 | 1.030 | 78.33 | 18.9 |
| 7.6 | 1.34 | 1.83 | 2.84 | -0.05 | -0.06 | -0.56 | 3.28 | 3.18 | 4.10 | 0.01 | 0.29 | -0.26 | 1.740 | 1.012 | 77.94 | 18.7 |
| 7.7 | 1.28 | 1.82 | 2.90 | 0.07 | -0.40 | -0.29 | 3.23 | 3.51 | 4.28 | 0.13 | 0.18 | -0.29 | 1.758 | 1.045 | 81.52 | 19.4 |
| 7.8 | 1.25 | 1.42 | 2.57 | 0.08 | -0.15 | -0.38 | 3.76 | 3.48 | 4.56 | 0.22 | -0.32 | -0.18 | 1.739 | 1.131 | 89.44 | 21.0 |
| 7.9 | 0.79 | 1.53 | 2.80 | -0.03 | 0.30 | -0.32 | 3.16 | 2.89 | 4.22 | 0.20 | -0.04 | -0.22 | 1.664 | 1.029 | 82.40 | 18.9 |
| 8.0 | 0.87 | 1.84 | 2.55 | -0.03 | 0.24 | -0.23 | 2.77 | 3.07 | 4.68 | 0.06 | 0.11 | -0.25 | 1.684 | 1.041 | 84.43 | 18.9 |
| 8.1 | 1.21 | 1.89 | 2.31 | 0.03 | 0.14 | -0.03 | 2.95 | 3.39 | 4.83 | 0.13 | 0.10 | -0.17 | 1.724 | 1.080 | 88.63 | 19.6 |
| 8.2 | 1.59 | 1.80 | 2.47 | 0.14 | 0.37 | -0.12 | 3.46 | 4.06 | 5.47 | 0.14 | 0.15 | 0.05 | 1.831 | 1.183 | 98.32 | 22.1 |
| 8.3 | 1.20 | 1.39 | 1.60 | 0.15 | 0.38 | -0.22 | 3.42 | 3.62 | 4.80 | 0.23 | 0.46 | 0.03 | 1.670 | 1.181 | 99.36 | 21.6 |
| 8.4 | 0.88 | 1.32 | 1.91 | 0.00 | 0.22 | -0.12 | 3.20 | 3.61 | 4.82 | 0.33 | 0.53 | -0.03 | 1.656 | 1.171 | 99.68 | 21.3 |
| 8.5 | 1.09 | 1.47 | 1.74 | 0.08 | -0.03 | -0.14 | 2.90 | 3.47 | 4.58 | 0.43 | 0.74 | 0.41 | 1.637 | 1.116 | 96.15 | 19.7 |
| 8.6 | 0.95 | 1.14 | 1.61 | -0.01 | -0.47 | -0.45 | 3.30 | 3.76 | 4.83 | 0.38 | 0.47 | 0.28 | 1.640 | 1.208 | 105.26 | 22.1 |
| 8.7 | 0.88 | 1.11 | 1.95 | -0.13 | -0.19 | -0.79 | 2.91 | 3.36 | 4.65 | 0.57 | 0.19 | 0.14 | 1.610 | 1.131 | 99.74 | 20.6 |
| 8.8 | 1.08 | 1.10 | 1.52 | -0.41 | -0.17 | -0.63 | 3.26 | 3.61 | 5.58 | 0.53 | 0.28 | -0.09 | 1.668 | 1.244 | 110.97 | 22.8 |
| 8.9 | 0.71 | 0.74 | 0.48 | -0.63 | -0.37 | -0.59 | 3.11 | 3.40 | 4.83 | 0.24 | 0.15 | -0.23 | 1.497 | 1.263 | 113.93 | 23.7 |
| 9.0 | 0.80 | 0.91 | 1.23 | -0.47 | -0.28 | -0.51 | 2.91 | 3.24 | 4.60 | 0.03 | -0.04 | -0.31 | 1.533 | 1.170 | 106.68 | 21.6 |
| 9.1 | 0.58 | 0.71 | 0.43 | -0.54 | -0.10 | -0.43 | 3.14 | 3.22 | 4.88 | -0.03 | -0.05 | -0.28 | 1.478 | 1.268 | 116.97 | 23.9 |
| 9.2 | 0.78 | 1.00 | 0.70 | -0.34 | 0.00 | -0.42 | 2.81 | 2.97 | 4.36 | -0.20 | 0.06 | -0.17 | 1.467 | 1.153 | 107.49 | 20.8 |
| 9.3 | 0.67 | 0.92 | 0.69 | -0.22 | -0.05 | -0.53 | 2.93 | 3.18 | 4.26 | -0.16 | 0.15 | -0.28 | 1.466 | 1.179 | 111.09 | 21.5 |
| 9.4 | 0.55 | 0.86 | 0.73 | -0.20 | -0.09 | -0.46 | 3.06 | 3.34 | 4.48 | -0.08 | 0.00 | -0.40 | 1.485 | 1.222 | 116.45 | 22.6 |
| 9.5 | 0.28 | 0.44 | 0.21 | -0.24 | 0.10 | -0.46 | 2.63 | 3.29 | 4.32 | -0.10 | 0.14 | -0.42 | 1.367 | 1.248 | 120.19 | 23.7 |
| 9.6 | 0.36 | 0.30 | 0.15 | -0.16 | -0.11 | -0.38 | 2.57 | 2.91 | 3.96 | -0.20 | 0.23 | -0.53 | 1.309 | 1.202 | 116.94 | 22.8 |
| 9.7 | 0.38 | 0.57 | 0.60 | -0.04 | -0.14 | -0.34 | 2.40 | 2.74 | 4.08 | -0.15 | 0.24 | -0.52 | 1.348 | 1.140 | 112.09 | 20.8 |
| 9.8 | 0.47 | 0.48 | 0.20 | -0.05 | -0.19 | -0.23 | 2.35 | 2.83 | 4.44 | -0.06 | 0.23 | -0.74 | 1.344 | 1.193 | 118.52 | 21.8 |
| 9.9 | 0.42 | 0.42 | -0.25 | -0.03 | -0.38 | 0.05 | 2.20 | 2.55 | 4.00 | -0.01 | 0.17 | -0.63 | 1.250 | 1.168 | 117.24 | 21.5 |
| 10.0 | 0.67 | 0.62 | -0.03 | -0.17 | -0.33 | 0.07 | 2.30 | 2.77 | 3.97 | 0.07 | -0.05 | -0.64 | 1.316 | 1.146 | 116.12 | 20.7 |
| 10.1 | 0.50 | 0.29 | -0.56 | -0.14 | -0.21 | 0.24 | 2.18 | 2.55 | 4.04 | -0.08 | -0.14 | -0.53 | 1.225 | 1.193 | 122.12 | 22.3 |
| 10.2 | 0.74 | 0.60 | -0.53 | -0.14 | -0.20 | 0.35 | 2.19 | 2.49 | 3.61 | 0.02 | -0.05 | -0.36 | 1.233 | 1.120 | 115.75 | 20.6 |
| 10.3 | 0.71 | 0.37 | -0.60 | -0.22 | -0.11 | 0.25 | 2.07 | 2.34 | 3.23 | -0.04 | -0.03 | -0.19 | 1.164 | 1.094 | 114.21 | 20.7 |
| 10.4 | 0.91 | 0.73 | -0.13 | -0.17 | -0.23 | 0.14 | 2.08 | 2.20 | 3.08 | -0.13 | -0.03 | -0.04 | 1.226 | 1.000 | 105.40 | 17.8 |
| 10.5 | 0.84 | 0.67 | -0.45 | -0.14 | -0.14 | 0.07 | 2.36 | 2.54 | 3.55 | -0.12 | -0.15 | -0.18 | 1.263 | 1.116 | 118.72 | 20.5 |
| 10.6 | 0.57 | 0.48 | -0.79 | -0.09 | -0.07 | 0.03 | 2.12 | 2.27 | 2.93 | -0.12 | -0.08 | -0.11 | 1.126 | 1.086 | 116.67 | 21.1 |
| 10.7 | 0.79 | 0.72 | -0.33 | -0.09 | -0.12 | -0.02 | 2.17 | 2.25 | 2.79 | -0.15 | -0.09 | -0.12 | 1.189 | 1.010 | 109.54 | 18.5 |
| 10.8 | 0.68 | 0.66 | -0.54 | 0.00 | -0.13 | -0.01 | 1.94 | 2.20 | 2.76 | -0.08 | -0.10 | -0.17 | 1.137 | 1.013 | 110.84 | 18.9 |
| 10.9 | 0.93 | 0.68 | -0.54 | -0.14 | -0.02 | 0.00 | 2.00 | 2.31 | 2.58 | -0.01 | -0.11 | -0.22 | 1.158 | 0.992 | 109.61 | 18.6 |
| 11.0 | 0.85 | 0.56 | -0.42 | -0.02 | -0.13 | 0.00 | 2.21 | 2.15 | 2.42 | -0.15 | -0.09 | -0.21 | 1.143 | 0.988 | 110.20 | 18.5 |
| 11.1 | 0.86 | 0.78 | -0.34 | -0.16 | -0.01 | 0.01 | 2.09 | 2.09 | 2.40 | -0.05 | -0.07 | -0.24 | 1.155 | 0.949 | 106.76 | 17.3 |
| 11.2 | 0.82 | 0.77 | -0.41 | -0.17 | -0.12 | 0.09 | 2.22 | 2.13 | 2.30 | -0.15 | -0.11 | -0.24 | 1.148 | 0.964 | 109.39 | 18.0 |
| 11.3 | 0.89 | 0.90 | -0.25 | -0.10 | 0.01 | 0.10 | 2.12 | 2.11 | 2.03 | -0.22 | -0.09 | -0.17 | 1.154 | 0.904 | 103.59 | 16.5 |
| 11.4 | 0.68 | 0.67 | -0.31 | -0.06 | -0.03 | 0.14 | 2.13 | 2.26 | 2.08 | -0.24 | 0.00 | -0.14 | 1.124 | 0.958 | 110.70 | 18.0 |
| 11.5 | 0.99 | 0.89 | 0.15 | 0.06 | -0.10 | 0.02 | 2.26 | 2.38 | 2.11 | -0.25 | 0.00 | -0.13 | 1.229 | 0.914 | 106.51 | 15.8 |
| 11.6 | 0.83 | 0.64 | -0.17 | -0.03 | -0.12 | 0.11 | 2.39 | 2.24 | 2.43 | -0.14 | -0.09 | -0.16 | 1.188 | 0.989 | 116.34 | 18.1 |
| 11.7 | 0.76 | 0.78 | -0.13 | 0.06 | -0.02 | 0.07 | 2.26 | 2.20 | 2.15 | -0.23 | -0.09 | -0.17 | 1.167 | 0.944 | 111.94 | 17.0 |
| 11.8 | 0.84 | 0.90 | -0.08 | 0.05 | -0.15 | 0.04 | 2.23 | 2.14 | 2.02 | -0.16 | -0.13 | -0.20 | 1.174 | 0.908 | 108.56 | 16.1 |
| 11.9 | 0.70 | 0.91 | -0.20 | 0.13 | -0.05 | 0.11 | 2.29 | 2.20 | 1.97 | -0.12 | -0.14 | -0.17 | 1.156 | 0.931 | 112.31 | 17.1 |
| 12.0 | 0.62 | 0.85 | -0.05 | 0.03 | -0.05 | 0.19 | 2.40 | 2.47 | 1.90 | -0.13 | -0.20 | -0.25 | 1.179 | 0.956 | 116.33 | 17.2 |
| 12.1 | 0.64 | 0.94 | 0.12 | 0.11 | 0.01 | 0.21 | 2.07 | 2.23 | 1.70 | -0.08 | -0.15 | -0.11 | 1.151 | 0.869 | 106.62 | 15.0 |
| 12.2 | 0.62 | 1.00 | 0.10 | 0.12 | 0.01 | 0.19 | 2.06 | 2.71 | 1.89 | -0.10 | -0.15 | -0.05 | 1.197 | 0.928 | 114.73 | 16.4 |
| 12.3 | 0.73 | 0.38 | 0.08 | 0.12 | 0.06 | 0.18 | 2.14 | 2.63 | 1.84 | -0.08 | -0.12 | -0.06 | 1.147 | 0.960 | 119.66 | 17.3 |
| 12.4 | 0.52 | 0.26 | 0.11 | 0.08 | 0.07 | 0.18 | 2.24 | 2.45 | 1.88 | -0.01 | -0.14 | 0.00 | 1.120 | 0.978 | 122.95 | 17.9 |
| 12.5 | 0.57 | 0.28 | 0.09 | 0.09 | 0.06 | 0.11 | 2.01 | 2.10 | 1.71 | 0.02 | -0.10 | -0.01 | 1.068 | 0.909 | 115.17 | 16.5 |
| 12.6 | 0.88 | 0.72 | 0.34 | -0.01 | 0.08 | 0.07 | 2.03 | 2.13 | 1.75 | -0.02 | -0.10 | 0.02 | 1.166 | 0.845 | 107.97 | 14.0 |
| 12.7 | 0.73 | 0.43 | 0.25 | -0.02 | 0.03 | 0.11 | 2.29 | 2.31 | 1.82 | -0.01 | -0.07 | -0.02 | 1.153 | 0.929 | 119.60 | 16.3 |
| 12.8 | 0.46 | 0.31 | 0.20 | 0.01 | 0.09 | 0.08 | 2.29 | 2.27 | 1.84 | -0.12 | -0.10 | 0.03 | 1.114 | 0.957 | 124.09 | 17.3 |
| 12.9 | 0.45 | 0.60 | 0.40 | 0.02 | 0.08 | 0.07 | 2.11 | 2.15 | 1.79 | -0.04 | -0.08 | 0.02 | 1.131 | 0.892 | 116.58 | 15.2 |
| 13.0 | 0.61 | 0.60 | 0.38 | 0.01 | 0.10 | 0.03 | 1.99 | 2.27 | 1.92 | -0.15 | -0.06 | 0.03 | 1.153 | 0.892 | 117.57 | 15.2 |
| 13.1 | 0.51 | 0.32 | 0.28 | 0.07 | 0.12 | 0.04 | 2.26 | 2.41 | 2.03 | -0.09 | -0.07 | -0.05 | 1.147 | 0.973 | 129.25 | 17.5 |
| 13.2 | 0.52 | 0.37 | 0.18 | 0.09 | 0.14 | 0.09 | 2.03 | 2.20 | 2.04 | -0.08 | -0.03 | 0.03 | 1.113 | 0.939 | 125.61 | 16.9 |
| 13.3 | 0.65 | 0.29 | 0.12 | 0.06 | 0.07 | 0.02 | 2.11 | 2.22 | 1.79 | -0.09 | 0.09 | 0.04 | 1.102 | 0.927 | 125.00 | 16.8 |
| 13.5 | 0.43 | 0.17 | 0.22 | 0.18 | 0.15 | 0.02 | 2.16 | 2.18 | 1.76 | -0.06 | -0.03 | -0.04 | 1.078 | 0.943 | 129.03 | 17.3 |
| 14.0 | 0.45 | 0.37 | 0.29 | 0.10 | -0.03 | 0.02 | 2.01 | 1.94 | 1.81 | 0.09 | -0.08 | 0.02 | 1.079 | 0.890 | 126.33 | 15.7 |
| 14.5 | 0.16 | 0.20 | -0.02 | 0.05 | -0.03 | 0.01 | 2.21 | 2.08 | 1.76 | 0.07 | 0.00 | 0.06 | 1.032 | 0.976 | 143.37 | 18.9 |
| 15.0 | 0.07 | -0.08 | 0.03 | -0.05 | 0.08 | -0.04 | 1.77 | 1.84 | 1.50 | 0.00 | -0.01 | -0.03 | 0.924 | 0.921 | 140.08 | 18.8 |
| 15.5 | 0.02 | -0.01 | 0.06 | 0.02 | -0.01 | -0.04 | 1.67 | 1.63 | 1.50 | 0.06 | -0.04 | -0.02 | 0.902 | 0.888 | 139.52 | 18.1 |
| 16.0 | -0.17 | -0.17 | -0.04 | -0.04 | 0.00 | 0.01 | 1.56 | 1.41 | 1.37 | 0.06 | -0.04 | -0.01 | 0.815 | 0.889 | 144.14 | 20.2 |
| 16.5 | -0.16 | -0.04 | -0.02 | -0.08 | 0.00 | -0.05 | 1.26 | 1.33 | 1.29 | 0.05 | -0.03 | -0.02 | 0.782 | 0.826 | 138.10 | 18.9 |
| 17.0 | -0.06 | 0.03 | 0.01 | -0.05 | 0.02 | 0.03 | 1.14 | 1.23 | 1.17 | -0.02 | -0.01 | -0.07 | 0.766 | 0.770 | 132.66 | 17.5 |
| 17.5 | -0.09 | -0.19 | -0.06 | 0.00 | 0.07 | 0.00 | 1.09 | 1.12 | 1.03 | -0.01 | -0.01 | 0.02 | 0.698 | 0.775 | 137.48 | 19.9 |
| 18.0 | -0.10 | -0.08 | 0.02 | -0.02 | 0.03 | -0.01 | 1.04 | 1.00 | 0.98 | 0.06 | 0.01 | -0.02 | 0.691 | 0.729 | 132.94 | 18.5 |
| 18.5 | 0.02 | -0.05 | 0.05 | -0.04 | 0.01 | 0.02 | 0.86 | 0.88 | 0.87 | 0.01 | 0.03 | -0.03 | 0.662 | 0.656 | 123.06 | 17.1 |
| 19.0 | 0.03 | -0.04 | 0.09 | -0.05 | 0.01 | 0.00 | 0.86 | 0.89 | 0.87 | 0.02 | 0.02 | 0.00 | 0.671 | 0.651 | 125.31 | 16.6 |
| 19.5 | 0.10 | 0.09 | 0.10 | -0.06 | -0.01 | 0.02 | 0.78 | 0.81 | 0.81 | -0.02 | 0.03 | 0.00 | 0.671 | 0.596 | 117.76 | 14.8 |
| 20.0 | 0.08 | 0.06 | 0.10 | -0.04 | 0.02 | 0.01 | 0.76 | 0.72 | 0.75 | -0.02 | 0.00 | 0.00 | 0.644 | 0.576 | 116.85 | 15.2 |
| 20.5 | 0.14 | 0.11 | 0.12 | -0.01 | 0.00 | 0.01 | 0.68 | 0.64 | 0.70 | -0.05 | 0.02 | -0.02 | 0.635 | 0.529 | 109.88 | 14.0 |
| 21.0 | 0.11 | 0.12 | 0.11 | -0.01 | -0.01 | -0.01 | 0.67 | 0.63 | 0.64 | -0.03 | 0.04 | -0.04 | 0.620 | 0.522 | 111.02 | 14.4 |
| 21.5 | 0.12 | 0.12 | 0.13 | 0.01 | -0.02 | 0.04 | 0.62 | 0.58 | 0.59 | -0.03 | 0.01 | -0.02 | 0.605 | 0.491 | 106.99 | 14.1 |
| 22.0 | 0.16 | 0.15 | 0.19 | 0.00 | -0.02 | 0.02 | 0.57 | 0.52 | 0.51 | -0.01 | -0.02 | 0.00 | 0.601 | 0.443 | 98.73 | 12.9 |
| 22.5 | 0.18 | 0.18 | 0.21 | 0.01 | 0.00 | 0.03 | 0.49 | 0.49 | 0.48 | -0.01 | 0.01 | 0.02 | 0.597 | 0.409 | 93.19 | 12.2 |
| 23.0 | 0.19 | 0.18 | 0.20 | 0.00 | 0.00 | 0.03 | 0.46 | 0.42 | 0.44 | -0.01 | 0.01 | 0.03 | 0.578 | 0.382 | 89.10 | 12.4 |
| 23.5 | 0.21 | 0.22 | 0.23 | 0.01 | -0.01 | 0.01 | 0.43 | 0.41 | 0.41 | -0.01 | 0.00 | 0.03 | 0.588 | 0.352 | 83.88 | 11.1 |
| 24.0 | 0.24 | 0.25 | 0.27 | 0.00 | -0.01 | 0.01 | 0.37 | 0.38 | 0.38 | -0.01 | -0.01 | 0.02 | 0.595 | 0.318 | 77.28 | 10.0 |
| 24.5 | 0.28 | 0.27 | 0.29 | -0.01 | 0.00 | -0.01 | 0.35 | 0.35 | 0.35 | 0.00 | 0.00 | 0.02 | 0.603 | 0.292 | 72.40 | 9.1 |
| 25.0 | 0.31 | 0.29 | 0.30 | 0.00 | 0.01 | 0.00 | 0.33 | 0.33 | 0.35 | -0.02 | 0.01 | 0.01 | 0.613 | 0.275 | 69.74 | 8.5 |

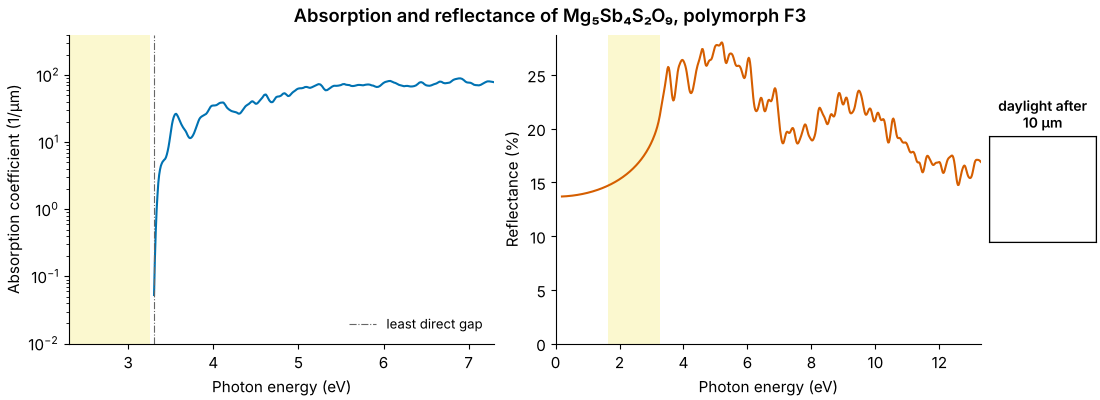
The absorption coefficient of the mean permittivity (left), and the reflectance face on as a mean over polarisations, smoothed by 0.05 eV (middle), moved up by 0.57 eV to HSE06's gap. Yellow marks the visible range. The square is the colour of daylight after 10 µm of the crystal, with no loss to reflection.

Daylight that has passed 10 µm of the crystal has the CIELAB coordinates L* 100, a* 0, b* 0, which is colourless. With no shift it has L* 100, a* -18, b* 38, which is yellow-green. Daylight and the eye are the CIE's standards, D65 and the observer of 1931. Excitons, which are left out, absorb below the gap, and so could colour it.

These are the most prominent peaks of the mean ε₂ between bands below 13 eV, after smoothing by 0.1 eV. The shares are those of the transitions within 0.25 eV of each, by the shells on which they start and end.

| Energy (eV) | ε₂ | Largest shares |
| --- | --- | --- |
| 4.04 | 4.47 | S p → Sb p 18%, O p → Sb p 15% and S p → O p 9% |
| 5.08 | 6.10 | O p → Sb p 25%, S p → Sb p 12% and O p → O p 12% |

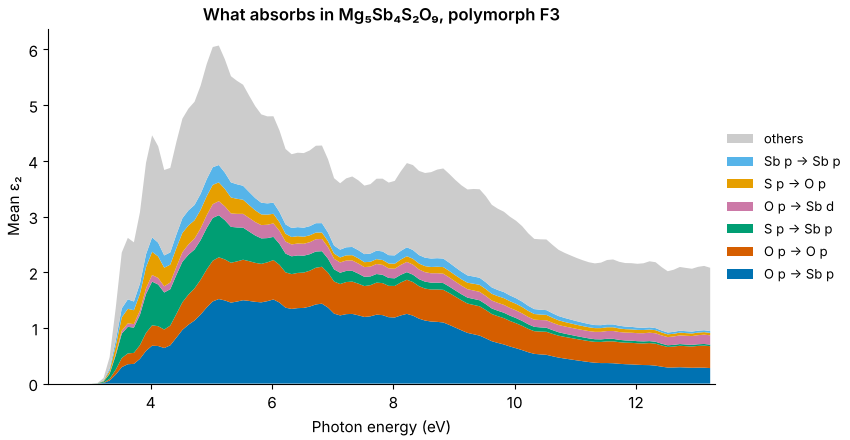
The mean ε₂, moved up by 0.57 eV to HSE06's gap, smoothed by 0.1 eV and split by the shells on which its transitions start and end. The shares are those at the coarser mesh's points, by the states' weights in the atoms' spheres.

#### Energy loss and films

A fast electron loses energy in proportion to −Im(1/ε), which peaks at a plasmon, where ε₁ passes through zero. A peak at which ε₁ stays far from zero comes from transitions between bands, and the main plasmon can lie above the range shown. Local fields, which are left out, move such peaks, and transitions above 30 eV count here only by their static part. The curve is highest near the end of its range, and isn't reliable there, since local fields can damp such a rise strongly and the calculated bands are running out.

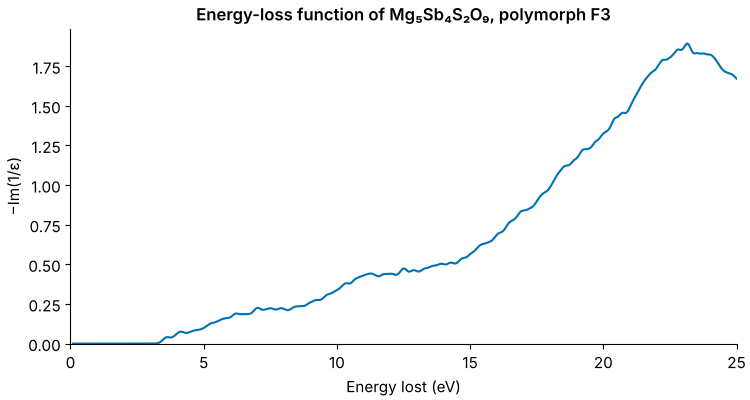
The loss function of the mean permittivity, as fast electrons would see it at small angles, moved up by 0.57 eV to HSE06's gap, smoothed by 0.1 eV.

| Peak (eV) | −Im(1/ε) | ε₁ there | ε₂ there |
| --- | --- | --- | --- |
| 23.16 | 1.89 | 0.19 | 0.42 |

A free-standing film of thickness d passes the share |(1 − r²) e^(iδ) / (1 − r² e^(2iδ))|² of the light, with r = (√ε − 1)/(√ε + 1) and δ = 2π √ε d/λ. The table gives it in %, for the mean permittivity.

| Wavelength (nm) | 50 nm | 200 nm | 1000 nm |
| --- | --- | --- | --- |
| 193 | 1.7 | 0.0 | 0.0 |
| 248 | 2.8 | 0.0 | 0.0 |
| 355 | 38.0 | 4.6 | 0.0 |
| 405 | 50.3 | 46.0 | 55.6 |
| 486 | 50.8 | 98.9 | 79.5 |
| 589 | 56.3 | 54.4 | 80.1 |
| 656 | 60.2 | 57.5 | 96.5 |
| 1064 | 77.9 | 83.4 | 85.8 |
| 1550 | 87.8 | 58.1 | 83.3 |
| 2500 | 94.8 | 63.0 | 72.3 |

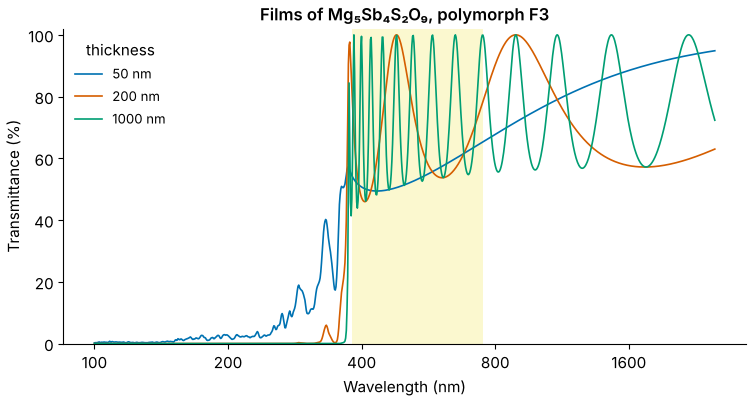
The transmittance of free-standing films of fine grains, with their interference fringes, moved up by 0.57 eV to HSE06's gap. Yellow marks the visible range.

#### Refractive index

Under the gap the principal indices are the roots of the tensor's eigenvalues, and the birefringence is the greatest less the least. The lattice's part, which lowers the index in the infrared, is left out.

| Wavelength (nm) | Least | Middle | Greatest | Mean | Birefringence |
| --- | --- | --- | --- | --- | --- |
| 405 | 2.266 | 2.569 | 2.845 | 2.560 | 0.579 |
| 486 | 2.177 | 2.405 | 2.566 | 2.383 | 0.389 |
| 589 | 2.129 | 2.323 | 2.447 | 2.300 | 0.318 |
| 656 | 2.111 | 2.294 | 2.407 | 2.271 | 0.296 |
| 1064 | 2.071 | 2.230 | 2.321 | 2.207 | 0.250 |
| 1550 | 2.059 | 2.211 | 2.297 | 2.189 | 0.238 |
| 2500 | 2.052 | 2.201 | 2.284 | 2.179 | 0.232 |
| 5000 | 2.049 | 2.197 | 2.279 | 2.175 | 0.229 |

The Abbe number is (n₅₈₉ − 1)/(n₄₈₆ − n₆₅₆) = 1.2995/0.11188 = 12. Infrared phonons and excitons, which are missing, would both lower it.

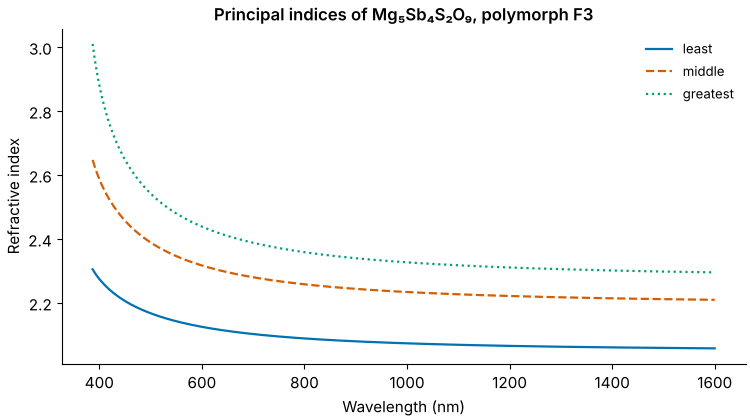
The three principal refractive indices where the crystal doesn't absorb by direct transitions, moved up by 0.57 eV to HSE06's gap. The lattice's part is left out.

Up to 2.48 eV the mean permittivity fits Sellmeier's form n² = 2.6486 + 2.0852 λ²/(λ² − 0.07468), with λ in µm, and misses by 6.1e-04 as a root mean square. From it come the group index, n − λ dn/dλ, and the dispersion of the group velocity, λ³/(2πc²) d²n/dλ². The lattice's part, which turns the dispersion negative in the infrared, is left out.

| Wavelength (nm) | Index | Group index | Dispersion (fs²/mm) |
| --- | --- | --- | --- |
| 589 | 2.303 | 2.620 | 1307 |
| 656 | 2.274 | 2.507 | 1012 |
| 1064 | 2.209 | 2.281 | 437 |
| 1550 | 2.191 | 2.223 | 269 |
| 2500 | 2.182 | 2.193 | 158 |

#### Excitons

The gap is indirect, so this is the exciton between the two band edges, and not the one that light makes directly. The band structure's run gave the edges' curvatures along x, y and z, as inverse masses in units of the free electron's: 0.934, 0.483, 0.136 for holes and 0.798, 0.829, 0.388 for electrons. Their means are 0.518 and 0.672, so the reduced mass is μ = 1/(0.518 + 0.672) = 0.841. With the electronic permittivity ε = 4.73, the hydrogen model binds an exciton by 13.606 eV × μ/ε² = 511 meV, at a radius of 0.529 Å × ε/μ = 3.0 Å. That radius is under 8 Å, the least at which the model is trusted here, so the number only says that the exciton is tightly bound.

#### As a solar absorber

A film of thickness d with a mirror behind it absorbs the share 1 − exp(−2αd) of each energy in the standard spectrum AM1.5G (ASTM G173, 1000 W/m²), which gives its short-circuit current J. Its dark current is taken as the emission of a perfect absorber with its gap of 3.1672 eV, without spin–orbit coupling, at 300 K: J₀ = 2πq (kT)³ (x² + 2x + 2) exp(−x)/(h³c²) = 2.59e-47 mA/cm², with q the electron's charge and x the gap over kT. So a weak edge lowers the current, and isn't allowed to raise the open-circuit voltage, V = kT ln(J/J₀ + 1)/q. The efficiency is the greatest power on the diode's curve, J × V × the fill factor, over the sunlight's. All the sunlight above the gap would give 1.2 mA/cm² and 3.0%, which is Shockley and Queisser's limit. Defects, reflection and transport are left out.

| Thickness (nm) | J (mA/cm²) | Share of the light above the gap (%) | V (V) | Fill factor | Efficiency (%) |
| --- | --- | --- | --- | --- | --- |
| 50 | 0.49 | 42 | 2.755 | 0.947 | 1.3 |
| 100 | 0.62 | 54 | 2.761 | 0.947 | 1.6 |
| 200 | 0.70 | 61 | 2.764 | 0.947 | 1.8 |
| 500 | 0.75 | 66 | 2.766 | 0.947 | 2.0 |
| 1000 | 0.78 | 67 | 2.767 | 0.947 | 2.0 |
| 2000 | 0.79 | 69 | 2.767 | 0.947 | 2.1 |
| 5000 | 0.80 | 70 | 2.767 | 0.947 | 2.1 |

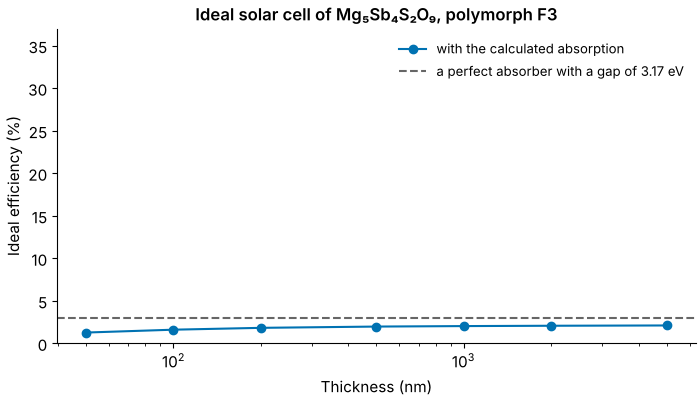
An ideal solar cell's efficiency against the film's thickness, with two passes of the light and a perfect absorber's dark current.

#### Error bars

Each value was found again from the coarser mesh's spectrum, and with the gap raised by its own error bar. Its error bar is the root of the sum of the two changes' squares. That covers the sampling of the Brillouin zone alone. The last column has each value with r²SCAN+rVV10's own gap, and so shows how much it hangs on the functional. Neither covers excitons, local fields or the lattice's motion.

|  | Finer mesh | Coarser mesh | Gap raised by its error bar | ± | With no shift |
| --- | --- | --- | --- | --- | --- |
| Mean electronic permittivity after the shift | 4.733 | 4.730 | 4.733 | 0.003 | 5.099 |
| Least principal permittivity | 4.196 | 4.195 | 4.196 | 0.002 | 4.461 |
| Greatest principal permittivity | 5.184 | 5.180 | 5.184 | 0.004 | 5.639 |
| Mean index at 589 nm | 2.2995 | 2.2980 | 2.2995 | 0.0016 | 2.4512 |
| Birefringence at 589 nm without local fields | 0.3179 | 0.3157 | 0.3179 | 0.0023 | 0.4272 |
| Abbe number | 11.6 | 11.8 | 11.6 | 0.1 | 6.5 |
| Energy at which absorption first reaches 1 per µm (eV) | 3.335 | 3.347 | 3.335 | 0.012 | 2.767 |
| Absorption 0.5 eV above the least direct gap (1/µm) | 17.29 | 22.60 | 17.29 | 5.31 | 14.53 |
| Absorption 1 eV above the least direct gap (1/µm) | 26.57 | 27.94 | 26.57 | 1.37 | 22.71 |
| Ideal solar efficiency of a 500 nm film (%) | 1.98 | 1.90 | 1.98 | 0.08 | 7.16 |
| Ideal solar efficiency of a 2 µm film (%) | 2.07 | 2.01 | 2.07 | 0.06 | 7.49 |
| Solar limit of a perfect absorber with the same gap (%) | 3.03 | 3.03 | 3.03 | 0.00 | 10.78 |
| Reflectance at 589 nm (%) | 15.50 | 15.47 | 15.50 | 0.02 | 17.64 |

The error bar of HSE06's gaps is the 0.0001 eV between its two meshes, and covers the mesh alone.

#### Limits

The least gap is 0.14 eV under the least direct one, and absorption between the two, which needs a phonon, is left out.

The shift rests on HSE06. Another hybrid can give another gap, which the error bars don't cover.

The exciton's radius is too small for the hydrogen model, so its binding is only a rough size.

Local fields differ between the axes, so they can change the birefringence by far more than its error bar here. A self-consistent response to a field includes them, and this spectrum doesn't.

```

mean index at 589 nm: 2.319, not 2.300 (0.8% more)
local fields are still left out, and the other values, tables and pictures keep the first bands
wall time: 341 s on 16 CPU cores (AMD EPYC)
```

Further known sources of error: the limited number of empty bands.

## Carrier masses of Mg5Sb4S2O9 (F3)

The bands are VASP's, in r²SCAN, with a Hubbard U where the polymorph has one.

The values are those of one ordering, F3-1, which stands for 93% of the polymorph at 300 K. The other orderings are left out, and so is the scattering by disorder.

### The bands

The cell, in Å, is the one relaxed in r²SCAN+rVV10, with 20 atoms. Tensors below are in its Cartesian frame, directions in square brackets are the nearest short multiples of its vectors, within 8°, and k-points are fractions of its reciprocal vectors.

```
    5.3011    -0.0024     0.0198
    2.3527     7.5931    -0.0010
    0.1737     2.7268     7.7081
```

The density was found in r²SCAN with spin–orbit coupling, in VASP, with plane waves to 500 eV on a 5×4×4 mesh. rVV10, which serves the forces, is left out.

VASP printed these iterations, with the energy, its change and the residuals:

```
       N       E                     dE             d eps       ncg     rms          rms(c)
DAV:   1    -0.233641043340E+03   -0.23364E+03   -0.56068E+00 50224   0.266E+01    0.236E+00
DAV:   2    -0.233533263534E+03    0.10778E+00   -0.73899E-01 53984   0.135E+01    0.196E+00
DAV:   3    -0.233404284405E+03    0.12898E+00   -0.26995E-01 54992   0.754E+00    0.109E+00
DAV:   4    -0.233404129696E+03    0.15471E-03   -0.10225E-01 53288   0.360E+00    0.872E-01
DAV:   5    -0.233387756769E+03    0.16373E-01   -0.82789E-02 54288   0.273E+00    0.415E-01
DAV:   6    -0.233385896318E+03    0.18605E-02   -0.16721E-02 52920   0.180E+00    0.281E-01
DAV:   7    -0.233385612778E+03    0.28354E-03   -0.67609E-03 47008   0.826E-01    0.180E-01
DAV:   8    -0.233385374398E+03    0.23838E-03   -0.28853E-03 53040   0.628E-01    0.719E-02
DAV:   9    -0.233385373168E+03    0.12309E-05   -0.18311E-04 27616   0.271E-01    0.549E-02
DAV:  10    -0.233385351305E+03    0.21862E-04   -0.17780E-04 27760   0.206E-01    0.170E-02
DAV:  11    -0.233385366370E+03   -0.15064E-04   -0.11282E-04 24032   0.173E-01    0.132E-02
DAV:  12    -0.233385362355E+03    0.40150E-05   -0.36729E-05 20376   0.148E-01    0.547E-03
DAV:  13    -0.233385364258E+03   -0.19031E-05   -0.28142E-05 19432   0.140E-01
   1 F= -.23338536E+03 E0= -.23338536E+03  d E =-.510136E-17  mag=    -0.0000     0.0000    -0.0000
```

Transport needs the bands' slopes within a few kT of each edge, which a uniform mesh smooths over where a valley is narrow. So the levels were found on an 8×6×6 mesh. It wasn't refined, though some bands bend sharply, so a light valley may come out too heavy. The mesh has 148 distinct k-points. 10 valence and 8 conduction bands come within 1.2 eV of the edges, and BoltzTraP2 fitted each by a Fourier series that reaches 85 Å in real space. The density, the levels and the fit took 20730 s on 16 CPUs (Intel Xeon).

These are the levels in eV that VASP returned at those k-points, beginning with the nearest to either edge. V1 is the highest valence level and C1 the lowest conduction level.

| k | V3 | V2 | V1 | C1 | C2 | C3 |
| --- | --- | --- | --- | --- | --- | --- |
| (0.5, 0.5, 0.5) | 3.3699 | 3.5194 | 3.5194 | 6.2954 | 6.2954 | 6.7068 |
| (0.5, 0.5, 0.333) | 3.3777 | 3.5073 | 3.5158 | 6.3087 | 6.3147 | 6.6751 |
| (0.375, 0.167, 0.5) | 3.2969 | 3.4076 | 3.4240 | 6.1099 | 6.1581 | 6.6082 |
| (0.375, 0.167, −0.333) | 3.2959 | 3.3874 | 3.4033 | 6.1175 | 6.1730 | 6.6291 |
| (0.5, 0.5, 0.167) | 3.3817 | 3.4936 | 3.5031 | 6.3400 | 6.3498 | 6.6218 |
| (0, 0.5, 0) | 2.8974 | 3.1337 | 3.1337 | 6.1246 | 6.1246 | 6.7559 |
| (0.375, 0.167, 0.333) | 3.2678 | 3.4091 | 3.4254 | 6.1252 | 6.1713 | 6.6615 |
| (0.5, 0.333, 0.333) | 3.3586 | 3.4910 | 3.4987 | 6.2356 | 6.2841 | 6.6728 |
| (0.5, 0.333, 0.167) | 3.3526 | 3.4812 | 3.4914 | 6.2713 | 6.3173 | 6.6448 |
| (0.5, 0.5, 0) | 3.3793 | 3.4908 | 3.4909 | 6.3649 | 6.3649 | 6.6096 |
| (0.375, 0, 0.5) | 3.2705 | 3.3462 | 3.3618 | 6.1399 | 6.1642 | 6.4706 |
| (0.5, 0.333, 0.5) | 3.3742 | 3.4813 | 3.4849 | 6.2315 | 6.2872 | 6.7239 |
| (0.5, 0.333, −0.333) | 3.3758 | 3.4744 | 3.4830 | 6.2649 | 6.3243 | 6.7409 |
| (0, 0.5, 0.167) | 2.9423 | 3.0825 | 3.0918 | 6.1428 | 6.1555 | 6.7520 |
| (0.5, 0.333, −0.167) | 3.3626 | 3.4750 | 3.4818 | 6.3056 | 6.3623 | 6.6786 |
| (0.375, 0.167, −0.167) | 3.2693 | 3.3617 | 3.3780 | 6.1443 | 6.2072 | 6.7188 |
| (0.5, 0, 0.5) | 3.2918 | 3.4037 | 3.4037 | 6.1453 | 6.1453 | 6.6438 |
| (0.375, 0.167, 0.167) | 3.2421 | 3.3870 | 3.4051 | 6.1478 | 6.1975 | 6.7333 |
| (0.5, 0.333, 0) | 3.3558 | 3.4707 | 3.4765 | 6.3078 | 6.3596 | 6.6435 |
| (0, 0.333, −0.167) | 2.9288 | 3.1017 | 3.1143 | 6.1557 | 6.1866 | 6.6493 |
| (0.125, −0.333, 0.167) | 2.9825 | 3.1632 | 3.1929 | 6.1582 | 6.2336 | 6.7431 |
| (0.25, 0.167, −0.333) | 3.0758 | 3.2545 | 3.2901 | 6.1585 | 6.2046 | 6.5824 |
| (0.375, 0.167, 0) | 3.2437 | 3.3623 | 3.3809 | 6.1585 | 6.2180 | 6.7738 |
| (0.125, −0.167, 0.333) | 2.9458 | 3.1473 | 3.1795 | 6.1588 | 6.2242 | 6.7557 |
| (0.375, 0, −0.333) | 3.2696 | 3.3287 | 3.3495 | 6.1595 | 6.1987 | 6.5284 |
| (0.375, 0.5, −0.333) | 3.3211 | 3.4485 | 3.4634 | 6.2958 | 6.3670 | 6.6465 |
| (0.5, 0.167, 0.5) | 3.3364 | 3.4257 | 3.4278 | 6.1618 | 6.2021 | 6.7370 |
| (0.5, 0.167, 0.167) | 3.3184 | 3.4543 | 3.4622 | 6.2398 | 6.2647 | 6.7997 |
| (0.375, 0.333, 0.5) | 3.3036 | 3.4443 | 3.4607 | 6.1992 | 6.2518 | 6.7181 |
| (0.375, 0.333, −0.333) | 3.3286 | 3.4458 | 3.4605 | 6.1951 | 6.2520 | 6.7045 |
| (0.375, 0.5, −0.167) | 3.3576 | 3.4460 | 3.4572 | 6.3185 | 6.3812 | 6.6067 |
| (0.25, 0.167, −0.167) | 3.0456 | 3.2238 | 3.2680 | 6.1688 | 6.2128 | 6.6101 |
| (0.125, 0.5, 0) | 2.9673 | 3.1923 | 3.2207 | 6.1694 | 6.2231 | 6.6202 |
| (0, 0.333, 0) | 2.9284 | 3.0773 | 3.0868 | 6.1718 | 6.2141 | 6.6993 |
| (0.5, 0.167, 0) | 3.3136 | 3.4469 | 3.4526 | 6.2805 | 6.3152 | 6.7877 |
| (0.125, −0.333, 0.333) | 2.9624 | 3.1379 | 3.1667 | 6.1762 | 6.2437 | 6.7411 |
| (0.5, 0.167, 0.333) | 3.3308 | 3.4402 | 3.4479 | 6.1799 | 6.2087 | 6.7954 |
| (0.25, 0, 0.5) | 3.0443 | 3.2745 | 3.3093 | 6.1772 | 6.2203 | 6.4239 |
| (0.5, 0, 0.333) | 3.2933 | 3.4085 | 3.4156 | 6.1784 | 6.1916 | 6.7031 |
| (0.375, 0.333, 0.333) | 3.2693 | 3.4283 | 3.4455 | 6.1968 | 6.2516 | 6.7024 |
| (0.125, −0.333, 0) | 2.9698 | 3.1599 | 3.1943 | 6.1805 | 6.2639 | 6.7726 |
| (0.375, 0.5, 0.5) | 3.2838 | 3.4279 | 3.4436 | 6.2773 | 6.3520 | 6.6920 |
| (0.125, −0.167, 0.5) | 2.9214 | 3.1495 | 3.1773 | 6.1826 | 6.2427 | 6.7444 |
| (0.5, 0, 0) | 3.2971 | 3.4424 | 3.4424 | 6.2885 | 6.2885 | 6.9020 |
| (0.5, 0.167, −0.167) | 3.3123 | 3.4339 | 3.4417 | 6.2652 | 6.3126 | 6.7380 |
| (0.125, 0.5, −0.167) | 2.9609 | 3.1741 | 3.2067 | 6.1845 | 6.2439 | 6.6076 |
| (0.375, 0.333, 0.167) | 3.2662 | 3.4064 | 3.4268 | 6.1863 | 6.2492 | 6.6830 |
| (0.375, 0.5, 0) | 3.3644 | 3.4234 | 3.4383 | 6.3077 | 6.3771 | 6.6347 |
| (0.5, 0.167, −0.333) | 3.3174 | 3.4312 | 3.4378 | 6.2056 | 6.2550 | 6.6933 |
| (0.375, 0, 0.333) | 3.2635 | 3.3697 | 3.3824 | 6.1873 | 6.2010 | 6.5211 |
| (0.375, 0.333, 0) | 3.3045 | 3.3966 | 3.4148 | 6.1873 | 6.2581 | 6.6682 |
| (0, 0.333, −0.333) | 2.9342 | 3.0820 | 3.0976 | 6.1885 | 6.2165 | 6.6627 |
| (0.5, 0, 0.167) | 3.2968 | 3.4284 | 3.4347 | 6.2495 | 6.2637 | 6.8296 |
| (0, 0.5, 0.333) | 2.9323 | 3.0855 | 3.0887 | 6.1916 | 6.2039 | 6.7850 |
| (0.375, −0.333, −0.167) | 3.3396 | 3.4204 | 3.4331 | 6.3631 | 6.4626 | 6.6465 |
| (0.125, −0.167, 0.167) | 2.9674 | 3.1284 | 3.1638 | 6.1928 | 6.2665 | 6.8012 |
| (0.25, 0.167, 0.5) | 3.0653 | 3.2799 | 3.3118 | 6.1930 | 6.2403 | 6.5687 |
| (0.375, 0.333, −0.167) | 3.3334 | 3.4213 | 3.4320 | 6.1950 | 6.2617 | 6.6696 |
| (0.375, 0.5, 0.167) | 3.3210 | 3.4112 | 3.4311 | 6.2823 | 6.3568 | 6.6913 |
| (0.25, 0, −0.333) | 3.0429 | 3.2387 | 3.2781 | 6.1956 | 6.2302 | 6.4650 |
| (0.375, 0.5, 0.333) | 3.2787 | 3.4108 | 3.4275 | 6.2728 | 6.3457 | 6.7086 |
| (0.375, −0.333, 0) | 3.3592 | 3.4125 | 3.4247 | 6.3668 | 6.4801 | 6.6479 |
| (0.25, 0.167, 0) | 3.0084 | 3.2258 | 3.2701 | 6.2048 | 6.2505 | 6.6283 |
| (0.125, 0.5, 0.167) | 2.9854 | 3.1321 | 3.1608 | 6.2049 | 6.2473 | 6.6504 |
| (0.25, 0, 0.333) | 3.0591 | 3.2786 | 3.3110 | 6.2070 | 6.2612 | 6.4474 |
| (0.125, 0, 0.5) | 2.8995 | 3.1420 | 3.1680 | 6.2088 | 6.2490 | 6.6184 |
| (0.375, −0.333, −0.333) | 3.3041 | 3.3997 | 3.4153 | 6.3155 | 6.4141 | 6.6602 |
| (0.125, −0.333, 0.5) | 2.9312 | 3.1443 | 3.1688 | 6.2137 | 6.2826 | 6.7650 |
| (0.25, −0.167, 0.333) | 3.0903 | 3.2739 | 3.3067 | 6.2158 | 6.3047 | 6.5393 |
| (0, 0.167, −0.333) | 2.9294 | 3.0742 | 3.0921 | 6.2173 | 6.2462 | 6.7377 |
| (0.125, −0.333, −0.167) | 2.9770 | 3.1350 | 3.1666 | 6.2186 | 6.3039 | 6.7711 |
| (0.375, −0.333, 0.167) | 3.3441 | 3.3877 | 3.4060 | 6.3220 | 6.4463 | 6.6170 |
| (0, 0.5, 0.5) | 2.8757 | 3.1231 | 3.1231 | 6.2213 | 6.2213 | 6.8192 |
| (0, 0.333, 0.167) | 2.9762 | 3.0191 | 3.0222 | 6.2224 | 6.2746 | 6.7546 |
| (0.25, 0.333, −0.167) | 3.1418 | 3.2819 | 3.3214 | 6.2247 | 6.2808 | 6.5576 |
| (0.375, 0, −0.167) | 3.2707 | 3.3378 | 3.3560 | 6.2258 | 6.2701 | 6.6446 |
| (0.25, −0.167, 0.5) | 3.0545 | 3.2593 | 3.2943 | 6.2276 | 6.3048 | 6.4883 |
| (0, 0.167, −0.167) | 2.9731 | 3.0383 | 3.0607 | 6.2287 | 6.2618 | 6.7662 |
| (0.375, −0.167, 0) | 3.3190 | 3.3840 | 3.3958 | 6.3843 | 6.4597 | 6.6458 |
| (0.125, 0, −0.333) | 2.9202 | 3.1119 | 3.1302 | 6.2309 | 6.2690 | 6.6419 |
| (0.125, 0, 0.333) | 2.9132 | 3.1389 | 3.1689 | 6.2327 | 6.2777 | 6.6307 |
| (0.125, 0.5, −0.333) | 2.9598 | 3.1431 | 3.1685 | 6.2340 | 6.2892 | 6.6348 |
| (0.125, −0.333, −0.333) | 2.9484 | 3.1493 | 3.1714 | 6.2340 | 6.3125 | 6.7670 |
| (0.375, 0, 0.167) | 3.2647 | 3.3746 | 3.3880 | 6.2550 | 6.2762 | 6.6279 |
| (0.375, −0.167, 0.5) | 3.2733 | 3.3242 | 3.3407 | 6.2387 | 6.2881 | 6.4889 |
| (0, 0.333, 0.5) | 2.8865 | 3.1197 | 3.1297 | 6.2388 | 6.2742 | 6.7287 |
| (0.25, 0.167, 0.333) | 3.0417 | 3.2723 | 3.3051 | 6.2394 | 6.2812 | 6.5799 |
| (0.375, −0.333, 0.5) | 3.2775 | 3.3691 | 3.3853 | 6.2840 | 6.3943 | 6.6173 |
| (0.375, −0.167, −0.167) | 3.3118 | 3.3708 | 3.3852 | 6.3508 | 6.4009 | 6.6395 |
| (0.25, 0.167, 0.167) | 3.0130 | 3.2475 | 3.2857 | 6.2400 | 6.2828 | 6.6115 |
| (0.125, −0.167, −0.333) | 2.9290 | 3.1377 | 3.1581 | 6.2402 | 6.3044 | 6.7663 |
| (0.25, 0.333, −0.333) | 3.1286 | 3.2763 | 3.3072 | 6.2405 | 6.3061 | 6.6080 |
| (0.375, −0.333, 0.333) | 3.3002 | 3.3656 | 3.3811 | 6.2882 | 6.4107 | 6.5836 |
| (0.375, −0.167, 0.167) | 3.3123 | 3.3691 | 3.3806 | 6.3346 | 6.4283 | 6.5768 |
| (0.125, 0.333, −0.167) | 2.9575 | 3.1534 | 3.1852 | 6.2463 | 6.2796 | 6.4905 |
| (0.125, 0.167, −0.333) | 2.9808 | 3.1007 | 3.1216 | 6.2500 | 6.2885 | 6.5973 |
| (0.375, 0, 0) | 3.2715 | 3.3601 | 3.3746 | 6.2755 | 6.3100 | 6.6946 |
| (0.25, 0.333, 0) | 3.0938 | 3.2832 | 3.3246 | 6.2534 | 6.3106 | 6.5599 |
| (0.25, 0, −0.167) | 3.0643 | 3.2072 | 3.2513 | 6.2536 | 6.2847 | 6.5449 |
| (0, 0.167, 0.5) | 2.8845 | 3.1159 | 3.1245 | 6.2550 | 6.2846 | 6.7742 |
| (0.125, −0.167, 0) | 2.9831 | 3.0916 | 3.1276 | 6.2571 | 6.3349 | 6.8289 |
| (0, 0.333, 0.333) | 2.8838 | 3.1080 | 3.1158 | 6.2574 | 6.3055 | 6.7715 |
| (0.125, 0.5, 0.333) | 2.9553 | 3.1047 | 3.1320 | 6.2581 | 6.2939 | 6.6854 |
| (0.125, 0.167, −0.167) | 2.9922 | 3.0649 | 3.1015 | 6.2592 | 6.2897 | 6.5799 |
| (0, 0, 0.5) | 2.8432 | 3.1141 | 3.1141 | 6.2600 | 6.2600 | 6.7452 |
| (0.25, −0.167, 0.167) | 3.1279 | 3.2698 | 3.3045 | 6.2620 | 6.3656 | 6.6210 |
| (0.25, 0.5, 0) | 3.1757 | 3.3203 | 3.3591 | 6.2945 | 6.4067 | 6.4992 |
| (0.375, −0.167, 0.333) | 3.2922 | 3.3419 | 3.3536 | 6.2662 | 6.3429 | 6.4918 |
| (0.375, −0.167, −0.333) | 3.2867 | 3.3390 | 3.3580 | 6.2739 | 6.3160 | 6.5647 |
| (0.25, 0, 0.167) | 3.0733 | 3.2512 | 3.2862 | 6.2686 | 6.3198 | 6.5078 |
| (0.25, −0.333, 0.167) | 3.1542 | 3.2929 | 3.3278 | 6.2713 | 6.3968 | 6.5940 |
| (0.125, 0.5, 0.5) | 2.9306 | 3.1348 | 3.1566 | 6.2719 | 6.3152 | 6.6824 |
| (0, 0, 0.333) | 2.8617 | 3.0981 | 3.1086 | 6.2732 | 6.2834 | 6.7785 |
| (0.125, 0.333, 0) | 2.9480 | 3.1388 | 3.1690 | 6.2754 | 6.2973 | 6.5366 |
| (0.125, 0, −0.167) | 2.9573 | 3.0774 | 3.0972 | 6.2793 | 6.3186 | 6.6744 |
| (0, 0.167, 0) | 2.9819 | 3.0130 | 3.0199 | 6.2795 | 6.3181 | 6.8115 |
| (0.25, −0.167, −0.333) | 3.0742 | 3.2449 | 3.2829 | 6.2802 | 6.3606 | 6.5106 |
| (0.25, 0.5, −0.167) | 3.1772 | 3.3073 | 3.3445 | 6.3076 | 6.4173 | 6.4826 |
| (0.125, −0.167, −0.167) | 2.9686 | 3.1045 | 3.1262 | 6.2814 | 6.3548 | 6.8053 |
| (0.25, −0.333, 0.333) | 3.0920 | 3.2631 | 3.2958 | 6.2818 | 6.4068 | 6.5364 |
| (0.125, 0, 0.167) | 2.9490 | 3.1112 | 3.1422 | 6.2821 | 6.3279 | 6.6551 |
| (0.25, −0.333, 0) | 3.1790 | 3.2994 | 3.3386 | 6.3028 | 6.4222 | 6.6386 |
| (0.25, 0.333, 0.5) | 3.0789 | 3.2685 | 3.2986 | 6.2915 | 6.3625 | 6.6562 |
| (0.125, 0.333, −0.333) | 2.9727 | 3.1236 | 3.1514 | 6.2933 | 6.3312 | 6.5072 |
| (0.125, 0.167, 0.5) | 2.9175 | 3.1415 | 3.1635 | 6.2965 | 6.3430 | 6.6287 |
| (0.25, 0.5, 0.167) | 3.1192 | 3.2913 | 3.3271 | 6.3104 | 6.4383 | 6.5012 |
| (0.25, 0, 0) | 3.0802 | 3.2159 | 3.2573 | 6.2993 | 6.3321 | 6.5654 |
| (0.25, −0.333, −0.167) | 3.1586 | 3.2846 | 3.3228 | 6.3313 | 6.4464 | 6.6061 |
| (0.25, 0.333, 0.167) | 3.0322 | 3.2685 | 3.3060 | 6.3034 | 6.3663 | 6.6043 |
| (0.125, 0, 0) | 2.9677 | 3.0815 | 3.1098 | 6.3069 | 6.3492 | 6.6742 |
| (0, 0.167, 0.333) | 2.8487 | 3.1225 | 3.1311 | 6.3074 | 6.3415 | 6.8380 |
| (0, 0, 0.167) | 2.9153 | 3.0748 | 3.0855 | 6.3083 | 6.3183 | 6.8466 |
| (0.25, −0.333, 0.5) | 3.0655 | 3.2454 | 3.2787 | 6.3084 | 6.4319 | 6.5315 |
| (0.25, 0.5, −0.333) | 3.1300 | 3.2769 | 3.3081 | 6.3273 | 6.4559 | 6.4927 |
| (0.125, 0.167, 0) | 2.9472 | 3.0749 | 3.1116 | 6.3181 | 6.3455 | 6.5842 |
| (0, 0.167, 0.167) | 2.8856 | 3.0757 | 3.0852 | 6.3206 | 6.3603 | 6.8453 |
| (0.25, 0.333, 0.333) | 3.0319 | 3.2602 | 3.2933 | 6.3259 | 6.3922 | 6.6500 |
| (0.25, −0.333, −0.333) | 3.1072 | 3.2612 | 3.2956 | 6.3264 | 6.4472 | 6.5583 |
| (0, 0, 0) | 2.9324 | 3.0693 | 3.0693 | 6.3301 | 6.3301 | 6.8807 |
| (0.25, −0.167, 0) | 3.1404 | 3.2506 | 3.2901 | 6.3345 | 6.4402 | 6.6418 |
| (0.25, 0.5, 0.333) | 3.0593 | 3.2553 | 3.2884 | 6.3416 | 6.4610 | 6.5234 |
| (0.25, −0.167, −0.167) | 3.1211 | 3.2411 | 3.2818 | 6.3409 | 6.4344 | 6.5829 |
| (0.25, 0.5, 0.5) | 3.0722 | 3.2508 | 3.2818 | 6.3459 | 6.4674 | 6.5320 |
| (0.125, 0.333, 0.167) | 2.9402 | 3.0900 | 3.1222 | 6.3532 | 6.3661 | 6.5972 |
| (0.125, 0.167, 0.333) | 2.8802 | 3.1393 | 3.1645 | 6.3599 | 6.4042 | 6.6465 |
| (0.125, 0.167, 0.167) | 2.9088 | 3.1052 | 3.1347 | 6.3724 | 6.4053 | 6.6156 |
| (0.125, 0.333, 0.5) | 2.9281 | 3.1381 | 3.1592 | 6.3743 | 6.4039 | 6.5723 |
| (0.125, 0.333, 0.333) | 2.9136 | 3.1170 | 3.1425 | 6.4064 | 6.4222 | 6.6168 |

BoltzTraP2 returned 3.5194 eV for the valence band's top and 6.1056 eV for the conduction band's bottom. Their difference is a gap of 2.586 eV, against 2.594 eV in the run that relaxed the cell, which had rVV10 and other settings, and no spin–orbit coupling. A semilocal gap is too narrow, and a hybrid functional widens it by mixing in exact exchange. In separate runs in our DFT code, the dielectric-dependent hybrid of r²SCAN made this state's gap 1.340 eV wider than r²SCAN did, so for transport the two sides were moved that much further apart. That matters only for carriers that heat excites across it, and leaves the masses as they are.

A series can swing between its points, so 40 further k-points beside the edges were calculated and kept out of the fit:

| k | V1 calculated | V1 fitted | C1 calculated | C1 fitted |
| --- | --- | --- | --- | --- |
| (0.004, 0.488, −0.007) | 3.1341 | 3.1338 | 6.1245 | 6.1248 |
| (−0.02, 0.491, 0.019) | 3.1387 | 3.1359 | 6.1204 | 6.1249 |
| (−0.012, −0.468, −0.047) | 3.1234 | 3.1218 | 6.1299 | 6.1302 |
| (−0.051, −0.441, 0.038) | 3.1515 | 3.1502 | 6.1434 | 6.1413 |
| (0.379, −0.012, 0.493) | 3.3591 | 3.3603 | 6.1467 | 6.1462 |
| (0.355, −0.009, −0.481) | 3.3565 | 3.3514 | 6.1490 | 6.1457 |
| (0.363, 0.032, 0.453) | 3.3776 | 3.3752 | 6.1339 | 6.1356 |
| (0.324, 0.059, −0.462) | 3.3662 | 3.3602 | 6.1304 | 6.1291 |
| (0.379, 0.155, 0.326) | 3.4244 | 3.4247 | 6.1251 | 6.1261 |
| (0.355, 0.158, 0.352) | 3.4136 | 3.4121 | 6.1295 | 6.1300 |
| (0.363, 0.199, 0.286) | 3.4188 | 3.4177 | 6.1377 | 6.1377 |
| (0.324, 0.226, 0.371) | 3.3969 | 3.3946 | 6.1686 | 6.1693 |
| (0.379, 0.155, 0.493) | 3.4217 | 3.4219 | 6.1073 | 6.1081 |
| (0.355, 0.158, −0.481) | 3.4113 | 3.4099 | 6.1114 | 6.1113 |
| (0.363, 0.199, 0.453) | 3.4291 | 3.4285 | 6.1252 | 6.1245 |
| (0.324, 0.226, −0.462) | 3.4016 | 3.4005 | 6.1459 | 6.1456 |
| (0.379, 0.155, −0.341) | 3.4011 | 3.4017 | 6.1164 | 6.1166 |
| (0.355, 0.158, −0.315) | 3.3866 | 3.3849 | 6.1149 | 6.1155 |
| (0.363, 0.199, −0.38) | 3.4173 | 3.4164 | 6.1189 | 6.1183 |
| (0.324, 0.226, −0.295) | 3.3812 | 3.3805 | 6.1297 | 6.1292 |
| (−0.496, 0.322, 0.159) | 3.4896 | 3.4891 | 6.2735 | 6.2717 |
| (0.48, 0.325, 0.185) | 3.4868 | 3.4894 | 6.2418 | 6.2443 |
| (0.488, 0.365, 0.12) | 3.4871 | 3.4886 | 6.2808 | 6.2876 |
| (0.449, 0.392, 0.205) | 3.4800 | 3.4865 | 6.2469 | 6.2557 |
| (−0.496, 0.322, 0.326) | 3.4955 | 3.4953 | 6.2341 | 6.2329 |
| (0.48, 0.325, 0.352) | 3.4966 | 3.4975 | 6.2157 | 6.2170 |
| (0.488, 0.365, 0.286) | 3.5034 | 3.5048 | 6.2497 | 6.2535 |
| (0.449, 0.392, 0.371) | 3.4993 | 3.5017 | 6.2402 | 6.2449 |
| (−0.496, 0.488, 0.159) | 3.5035 | 3.5030 | 6.3390 | 6.3404 |
| (0.48, 0.491, 0.185) | 3.4973 | 3.5002 | 6.3225 | 6.3277 |
| (0.488, −0.468, 0.12) | 3.4949 | 3.4948 | 6.3471 | 6.3489 |
| (0.449, −0.441, 0.205) | 3.4737 | 3.4790 | 6.3151 | 6.3188 |
| (−0.496, 0.488, 0.326) | 3.5170 | 3.5167 | 6.3079 | 6.3087 |
| (0.48, 0.491, 0.352) | 3.5098 | 3.5115 | 6.2962 | 6.3003 |
| (0.488, −0.468, 0.286) | 3.5043 | 3.5065 | 6.3113 | 6.3145 |
| (0.449, −0.441, 0.371) | 3.4758 | 3.4817 | 6.2833 | 6.2887 |
| (−0.496, 0.488, 0.493) | 3.5194 | 3.5191 | 6.2916 | 6.2949 |
| (0.48, 0.491, −0.481) | 3.5195 | 3.5183 | 6.2899 | 6.2939 |
| (0.488, −0.468, 0.453) | 3.5140 | 3.5139 | 6.2863 | 6.2928 |
| (0.449, −0.441, −0.462) | 3.4982 | 3.4970 | 6.2773 | 6.2826 |

Over all the bands, weighted by how near each level is to its edge, the root mean square miss is 2.4 meV. The series overshoots the calculated edges by 4 meV at most.

### Valleys and band edges

A valley is a minimum of a band's distance from the gap. Minima with a barrier of under 15 meV between them count as one valley, which is placed at a point of symmetry if it holds one, and its depth is that of its lowest point. These lie within 0.3 eV of their edge. Copies are those that symmetry makes, less any that are joined in that way, and more copies or bands hold more carriers at the same energy. Each band here holds one electron to a cell, since the two spins are counted apart.

| Carriers | k | Depth (eV) | Copies | Bands |
| --- | --- | --- | --- | --- |
| holes | (0.5, 0.5, 0.5) | 0.000 | 1 | 2 |
| holes | (0.5, 0.5, 0) | 0.133 | 1 | 2 |
| electrons | (0.375, 0.133, −0.458) | 0.000 | 2 | 1 |
| electrons | (0, 0.5, 0) | 0.019 | 1 | 2 |
| electrons | (0.5, 0, 0.5) | 0.034 | 1 | 1 |
| electrons | (0.306, −0.05, 0.5) | 0.289 | 2 | 1 |

The highest valence band is 0.50 eV wide among the calculated points, and the lowest conduction band 0.30 eV.

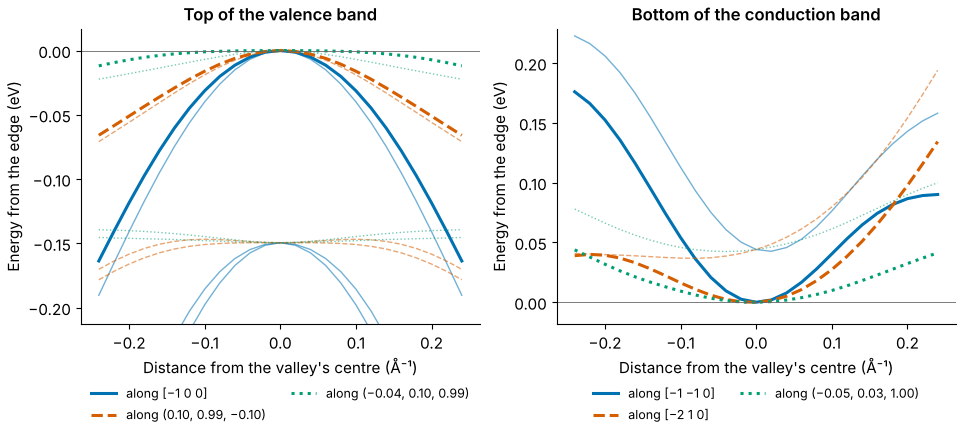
The interpolated bands of Mg5Sb4S2O9 (F3) near each edge, in r²SCAN with spin–orbit coupling, along the three principal axes of that side's conductivity. Thick lines are the band at the edge, and thin ones any of the next three that come into view. The two panels have their own scales.

The band at the holes' edge, in eV from that edge, through k = (0.5, 0.5, 0.5):

| Distance (Å⁻¹) | Along [−1 0 0] | Along (0.10, 0.99, −0.10) | Along (−0.04, 0.10, 0.99) |
| --- | --- | --- | --- |
| −0.24 | −0.1637 | −0.0659 | −0.0119 |
| −0.22 | −0.1407 | −0.0585 | −0.0094 |
| −0.20 | −0.1185 | −0.0510 | −0.0072 |
| −0.18 | −0.0975 | −0.0435 | −0.0053 |
| −0.16 | −0.0780 | −0.0362 | −0.0038 |
| −0.14 | −0.0603 | −0.0291 | −0.0026 |
| −0.12 | −0.0447 | −0.0223 | −0.0017 |
| −0.10 | −0.0313 | −0.0161 | −0.0010 |
| −0.08 | −0.0201 | −0.0106 | −0.0006 |
| −0.06 | −0.0114 | −0.0061 | −0.0003 |
| −0.04 | −0.0051 | −0.0028 | −0.0001 |
| −0.02 | −0.0013 | −0.0007 | −0.0001 |
| 0.00 | 0.0000 | 0.0000 | 0.0000 |
| 0.02 | −0.0013 | −0.0007 | −0.0001 |
| 0.04 | −0.0051 | −0.0028 | −0.0001 |
| 0.06 | −0.0114 | −0.0061 | −0.0003 |
| 0.08 | −0.0201 | −0.0106 | −0.0006 |
| 0.10 | −0.0313 | −0.0161 | −0.0010 |
| 0.12 | −0.0447 | −0.0223 | −0.0017 |
| 0.14 | −0.0603 | −0.0291 | −0.0026 |
| 0.16 | −0.0780 | −0.0362 | −0.0038 |
| 0.18 | −0.0975 | −0.0435 | −0.0053 |
| 0.20 | −0.1185 | −0.0510 | −0.0072 |
| 0.22 | −0.1407 | −0.0585 | −0.0094 |
| 0.24 | −0.1637 | −0.0659 | −0.0119 |

Its rise is its mean move away from the gap at ±0.04 Å⁻¹, and a parabola has m/mₑ = 3.81 eV Å² × k² over that rise. These masses are the fitted series' at this one point, and the next section's average over all the warm carriers.

| Along | Rise (meV) | Mass (mₑ) |
| --- | --- | --- |
| [−1 0 0] | 5.10 | 1.2 |
| (0.10, 0.99, −0.10) | 2.80 | 2.2 |
| (−0.04, 0.10, 0.99) | 0.10 | flat |

The band at the electrons' edge, in eV from that edge, through k = (0.375, 0.133, −0.458):

| Distance (Å⁻¹) | Along [−1 −1 0] | Along [−2 1 0] | Along (−0.05, 0.03, 1.00) |
| --- | --- | --- | --- |
| −0.24 | 0.1760 | 0.0389 | 0.0438 |
| −0.22 | 0.1662 | 0.0400 | 0.0378 |
| −0.20 | 0.1525 | 0.0393 | 0.0318 |
| −0.18 | 0.1356 | 0.0369 | 0.0262 |
| −0.16 | 0.1161 | 0.0330 | 0.0212 |
| −0.14 | 0.0953 | 0.0279 | 0.0168 |
| −0.12 | 0.0742 | 0.0222 | 0.0129 |
| −0.10 | 0.0541 | 0.0162 | 0.0093 |
| −0.08 | 0.0359 | 0.0107 | 0.0060 |
| −0.06 | 0.0208 | 0.0059 | 0.0033 |
| −0.04 | 0.0095 | 0.0024 | 0.0014 |
| −0.02 | 0.0025 | 0.0003 | 0.0002 |
| 0.00 | 0.0000 | 0.0000 | 0.0000 |
| 0.02 | 0.0019 | 0.0015 | 0.0005 |
| 0.04 | 0.0077 | 0.0050 | 0.0018 |
| 0.06 | 0.0167 | 0.0106 | 0.0038 |
| 0.08 | 0.0279 | 0.0181 | 0.0065 |
| 0.10 | 0.0404 | 0.0273 | 0.0098 |
| 0.12 | 0.0530 | 0.0383 | 0.0137 |
| 0.14 | 0.0646 | 0.0509 | 0.0181 |
| 0.16 | 0.0743 | 0.0651 | 0.0227 |
| 0.18 | 0.0816 | 0.0807 | 0.0275 |
| 0.20 | 0.0866 | 0.0976 | 0.0323 |
| 0.22 | 0.0892 | 0.1156 | 0.0369 |
| 0.24 | 0.0901 | 0.1343 | 0.0413 |

Its rises and masses are found in the same way. A rise that is smaller than the fit's miss gives only a rough mass.

| Along | Rise (meV) | Mass (mₑ) |
| --- | --- | --- |
| [−1 −1 0] | 8.60 | 0.71 |
| [−2 1 0] | 3.70 | 1.6 |
| (−0.05, 0.03, 1.00) | 1.60 | 3.8 |

### Effective masses

The mass that counts for conduction averages over every valley and band that the carriers occupy. With one time τ between collisions, σ = ne²τ/m, so the calculated σ/τ and n give the tensor 1/m without any knowledge of τ.

For holes at 300 K, BoltzTraP2 returned these densities and conductivities, with σ/τ in 10¹⁶ S/(m s):

| Fermi level into the band (eV) | Holes per cm³ | xx | xy | xz | yy | yz | zz |
| --- | --- | --- | --- | --- | --- | --- | --- |
| −0.250 | 1.22×10¹⁶ | 0.0268 | −0.0018 | 0.0013 | 0.0077 | −0.0007 | 0.0016 |
| −0.230 | 2.64×10¹⁶ | 0.0581 | −0.0038 | 0.0029 | 0.0168 | −0.0016 | 0.0035 |
| −0.210 | 5.72×10¹⁶ | 0.1260 | −0.0083 | 0.0062 | 0.0364 | −0.0035 | 0.0075 |
| −0.190 | 1.24×10¹⁷ | 0.2730 | −0.0179 | 0.0134 | 0.0788 | −0.0075 | 0.0162 |
| −0.170 | 2.69×10¹⁷ | 0.5917 | −0.0389 | 0.0291 | 0.1708 | −0.0162 | 0.0352 |
| −0.150 | 5.82×10¹⁷ | 1.2819 | −0.0841 | 0.0630 | 0.3700 | −0.0352 | 0.0761 |
| −0.130 | 1.26×10¹⁸ | 2.7752 | −0.1820 | 0.1362 | 0.8008 | −0.0761 | 0.1648 |
| −0.110 | 2.72×10¹⁸ | 5.9994 | −0.3927 | 0.2939 | 1.7296 | −0.1643 | 0.3558 |
| −0.090 | 5.87×10¹⁸ | 12.9297 | −0.8431 | 0.6307 | 3.7208 | −0.3534 | 0.7649 |
| −0.070 | 1.26×10¹⁹ | 27.6848 | −1.7901 | 1.3379 | 7.9356 | −0.7536 | 1.6293 |
| −0.050 | 2.66×10¹⁹ | 58.4911 | −3.7167 | 2.7731 | 16.6298 | −1.5787 | 3.4060 |
| −0.030 | 5.50×10¹⁹ | 120.4150 | −7.3889 | 5.4980 | 33.6814 | −3.1975 | 6.8679 |

Between those rows, the 1.0×10¹⁷ holes per cm³ of a net doping of 10¹⁷ have this σ/τ, in the same unit:

```
    0.2203    -0.0145     0.0108
   -0.0145     0.0636    -0.0060
    0.0108    -0.0060     0.0131
```

Dividing by ne²/mₑ = 0.2818, also in that unit, gives 1/m in 1/mₑ:

```
    0.782    -0.051     0.038
   -0.051     0.226    -0.021
    0.038    -0.021     0.046
```

Its principal masses are 1.3 along [1 0 0], 4.5 along (0.10, 0.99, −0.10) and 24 along (−0.04, 0.10, 0.99). The conductivity mass of grains side by side is their harmonic mean, 2.85 mₑ. The Fermi level lies 0.196 eV from the edge, inside the gap, where one parabolic band of free electrons would hold 1.30×10¹⁶ per cm³. The density-of-states mass is therefore (1.00×10¹⁷/1.30×10¹⁶)^(2/3) = 3.89 mₑ.

With four different tenths of the k-points left out of the fit, though never the two at the edges, the conductivity mass is 2.848, 2.855, 2.848 and 2.867. Its largest change, 0.021 mₑ, is taken as the error from the sampling.

For electrons at 300 K, BoltzTraP2 returned these densities and conductivities, with σ/τ in 10¹⁶ S/(m s):

| Fermi level into the band (eV) | Electrons per cm³ | xx | xy | xz | yy | yz | zz |
| --- | --- | --- | --- | --- | --- | --- | --- |
| −0.240 | 1.35×10¹⁶ | 0.0282 | 0.0062 | 0.0008 | 0.0268 | −0.0003 | 0.0086 |
| −0.220 | 2.93×10¹⁶ | 0.0610 | 0.0135 | 0.0018 | 0.0580 | −0.0006 | 0.0187 |
| −0.200 | 6.36×10¹⁶ | 0.1323 | 0.0293 | 0.0039 | 0.1257 | −0.0013 | 0.0405 |
| −0.180 | 1.38×10¹⁷ | 0.2867 | 0.0635 | 0.0085 | 0.2725 | −0.0029 | 0.0878 |
| −0.160 | 2.99×10¹⁷ | 0.6212 | 0.1376 | 0.0184 | 0.5904 | −0.0063 | 0.1902 |
| −0.140 | 6.47×10¹⁷ | 1.3457 | 0.2979 | 0.0399 | 1.2790 | −0.0137 | 0.4120 |
| −0.120 | 1.40×10¹⁸ | 2.9128 | 0.6446 | 0.0859 | 2.7683 | −0.0298 | 0.8919 |
| −0.100 | 3.03×10¹⁸ | 6.2942 | 1.3914 | 0.1841 | 5.9820 | −0.0651 | 1.9275 |
| −0.080 | 6.53×10¹⁸ | 13.5522 | 2.9890 | 0.3892 | 12.8804 | −0.1432 | 4.1512 |
| −0.060 | 1.40×10¹⁹ | 28.9620 | 6.3570 | 0.7993 | 27.5278 | −0.3197 | 8.8763 |
| −0.040 | 2.96×10¹⁹ | 60.9666 | 13.2510 | 1.5451 | 57.9519 | −0.7305 | 18.7054 |
| −0.020 | 6.10×10¹⁹ | 124.7450 | 26.6002 | 2.6344 | 118.5770 | −1.7126 | 38.3476 |

Between those rows, the 1.0×10¹⁷ electrons per cm³ of a net doping of 10¹⁷ have this σ/τ, in the same unit:

```
    0.2081     0.0461     0.0062
    0.0461     0.1977    -0.0021
    0.0062    -0.0021     0.0637
```

Dividing by ne²/mₑ = 0.2818, also in that unit, gives 1/m in 1/mₑ:

```
    0.738     0.164     0.022
    0.164     0.702    -0.007
    0.022    -0.007     0.226
```

Its principal masses are 1.1 along [1 1 0], 1.8 along [−2 1 0] and 4.5 along (−0.05, 0.03, 1.00). The conductivity mass of grains side by side is their harmonic mean, 1.80 mₑ. The Fermi level lies 0.188 eV from the edge, inside the gap, where one parabolic band of free electrons would hold 1.72×10¹⁶ per cm³. The density-of-states mass is therefore (1.00×10¹⁷/1.72×10¹⁶)^(2/3) = 3.23 mₑ.

With four different tenths of the k-points left out of the fit, though never the two at the edges, the conductivity mass is 1.796, 1.818, 1.813 and 1.775. Its largest change, 0.026 mₑ, is taken as the error from the sampling. BoltzTraP2's four fits and sums, for both carriers, took 27 s on 4 CPUs (Intel Xeon).

Hotter carriers reach further from the edge, where a band is no longer a parabola and other valleys begin:

| Carriers | T (K) | Lightest | Middle | Heaviest | Conductivity mass | Density-of-states mass |
| --- | --- | --- | --- | --- | --- | --- |
| holes | 300 | 1.27 | 4.49 | 23.5 | 2.85 | 3.89 |
| holes | 600 | 1.48 | 7.69 | over 30 | 3.60 | 4.04 |
| holes | 900 | 1.66 | 11.3 | over 30 | 4.19 | 4.05 |
| electrons | 300 | 1.13 | 1.80 | 4.45 | 1.80 | 3.23 |
| electrons | 600 | 1.68 | 2.32 | 6.19 | 2.53 | 3.90 |
| electrons | 900 | 2.28 | 2.99 | 8.31 | 3.35 | 4.02 |

### The undoped crystal

A band holds carriers as N = 2(m kT/2πħ²)^(3/2) levels at its edge would, with m the density-of-states mass above. Heat then excites nᵢ = √(N_c N_v) exp(−E_g/2kT) of each kind. The gap is 2.586 + 1.340 = 3.926 eV, with the correction from the dielectric-dependent hybrid of r²SCAN, and is kept at its value for atoms at rest. Hybrids differ in how much exact exchange they mix in, and so in the gap. In the calculation of this polymorph's optics, HSE06 widens it by 3.167 − 2.594 = 0.573 eV. That would multiply nᵢ at 300 K by exp((1.340 − 0.573) eV/2kT), which is about 2.8×10⁶, and shows how uncertain nᵢ is.

| T (K) | N_c (per cm³) | N_v (per cm³) | E_g/2kT | nᵢ (per cm³) | Fermi level above the valence top (eV) |
| --- | --- | --- | --- | --- | --- |
| 300 | 1.46×10²⁰ | 1.93×10²⁰ | 75.94 | 1.76×10⁻¹³ | 1.967 |
| 600 | 5.47×10²⁰ | 5.76×10²⁰ | 37.97 | 18200 | 1.964 |
| 900 | 1.05×10²¹ | 1.06×10²¹ | 25.31 | 1.07×10¹⁰ | 1.964 |

### The Hall effect

With one kind of carrier alone, a Hall measurement gives n/r in place of the carriers' density n. With one time between collisions, the factor r is 1 for a single parabolic band, and departs from it where bands are warped or where light and heavy carriers conduct together. The sums were taken on a mesh of 99×75×63. For each carrier, S is the sum of v²(−∂f/∂E) along an axis, in 1/mₑ, and A is that of the slopes times the band's curvature in the plane of two axes, in 1/mₑ². For a field along axis 3, r₃ = A₁₂/(S₁S₂), and likewise for the others. None is given where the carriers would have to move along an axis with a mass over 3, since they would hop. A time that changes with energy would raise r. The fit and these sums took 25 s on 16 CPUs (Intel Xeon).

For electrons, axes 1, 2 and 3 lie along [−1 −1 0], [−2 1 0] and (−0.05, 0.03, 1.00).

| T (K) | Per cm³ | S₁ | S₂ | S₃ | A₂₃ | A₁₃ | A₁₂ | r₃ |
| --- | --- | --- | --- | --- | --- | --- | --- | --- |
| 300 | 10¹⁷ | 0.8847 | 0.5566 | 0.2246 | 0.06951 | 0.1416 | 0.4541 | 0.92 |
| 300 | 10¹⁹ | 0.8811 | 0.5561 | 0.2242 | 0.06906 | 0.1405 | 0.4512 | 0.92 |
| 300 | 10²⁰ | 0.8513 | 0.5505 | 0.2207 | 0.06515 | 0.1307 | 0.4269 | 0.91 |
| 600 | 10¹⁷ | 0.5911 | 0.4305 | 0.1642 | 0.02661 | 0.05913 | 0.2365 | 0.93 |
| 600 | 10¹⁹ | 0.5897 | 0.4298 | 0.1639 | 0.02641 | 0.05873 | 0.2354 | 0.93 |
| 600 | 10²⁰ | 0.5771 | 0.4243 | 0.1613 | 0.02456 | 0.05522 | 0.2261 | 0.92 |
| 900 | 10¹⁷ | 0.4338 | 0.3363 | 0.1242 | 0.009459 | 0.02977 | 0.1409 | 0.97 |
| 900 | 10¹⁹ | 0.4330 | 0.3359 | 0.1240 | 0.009359 | 0.02960 | 0.1403 | 0.97 |
| 900 | 10²⁰ | 0.4256 | 0.3317 | 0.1222 | 0.008461 | 0.02804 | 0.1356 | 0.96 |

### Limits

A mass's error bar is its largest change when a tenth of the k-points is left out of the fit. That covers the sampling alone, and not the functional or the model. Along (0.10, 0.99, −0.10) and (−0.04, 0.10, 0.99) the holes' mass is over 3, so their motion that way would be by hopping, and band transport's values along it aren't to be believed. Along (−0.05, 0.03, 1.00) the electrons' mass is over 3, so their motion that way would be by hopping, and band transport's values along it aren't to be believed. No Boltzmann mobility is given. It would need the static permittivity and the elastic constants of this cell from DFT. Whether the crystal can be doped is a question for its defects.

## Thermoelectric transport in Mg5Sb4S2O9 (F3)

The bands are VASP's, in r²SCAN, with a Hubbard U where the polymorph has one.

The values are those of one ordering, F3-1, which stands for 93% of the polymorph at 300 K. The other orderings are left out, and so is the scattering by disorder. The bands, and any rates of scattering, are those of the calculation of the carriers.

### From the bands alone

The Seebeck coefficient S is the mean entropy that a carrier takes with it, over its charge. It depends on how the time between collisions changes with energy, and not on its size, so with few carriers, all of one kind, the bands nearly settle it. Rigid bands are filled to each doping. Two simple models show how much it hangs on the scattering: one time for all carriers, and a rate in proportion to the density of states, as sound waves give. σ/τ is the conductivity for each second of that one time. A mean S is tr(σS)/tr σ, in which each direction counts by its conductivity, so off-diagonal terms can put it outside the three entries shown. The second model's rate can turn the sign of S, which is that model's doing and no prediction. Where heat excites about as many carriers as the doping gives, electrons and holes cancel in S, which then hangs on the gap and on the ratio of their times.

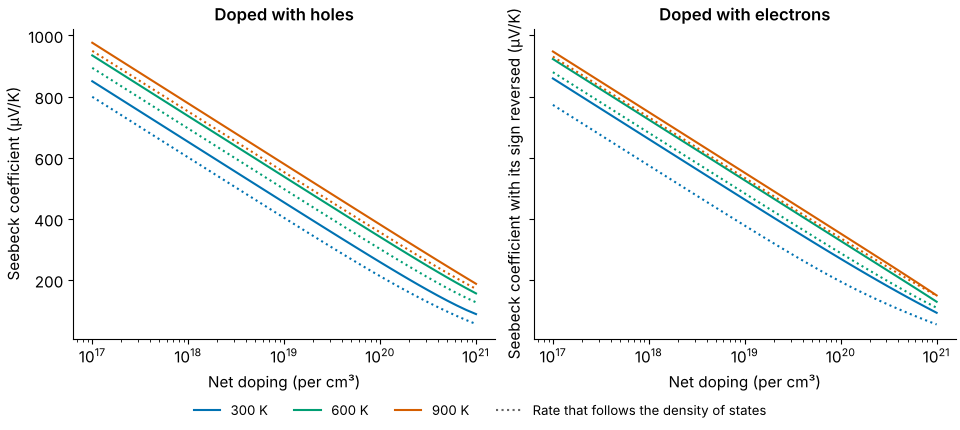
The Seebeck coefficient of Mg5Sb4S2O9 (F3) from its bands alone, for grains side by side. Solid lines give every carrier the same time between collisions, and dotted ones a rate of scattering in proportion to the density of states.

With holes, BoltzTraP2's sums give the following, with S in μV/K:

| T (K) | Net doping per cm³ | Fermi level into the band (eV) | S xx | S yy | S zz | Mean S | Mean S in the second model | σ/τ (S/(m s)) |
| --- | --- | --- | --- | --- | --- | --- | --- | --- |
| 300 | 10¹⁷ | −0.196 | +865 | +819 | +823 | +850 | +799 | 9.90×10¹⁴ |
| 300 | 3×10¹⁷ | −0.167 | +770 | +724 | +728 | +756 | +705 | 2.97×10¹⁵ |
| 300 | 10¹⁸ | −0.136 | +666 | +620 | +624 | +652 | +601 | 9.90×10¹⁵ |
| 300 | 3×10¹⁸ | −0.107 | +572 | +526 | +530 | +557 | +507 | 2.97×10¹⁶ |
| 300 | 10¹⁹ | −0.076 | +468 | +422 | +426 | +454 | +404 | 9.87×10¹⁶ |
| 300 | 3×10¹⁹ | −0.047 | +374 | +328 | +333 | +360 | +311 | 2.94×10¹⁷ |
| 300 | 10²⁰ | −0.013 | +272 | +225 | +234 | +259 | +213 | 9.63×10¹⁷ |
| 300 | 3×10²⁰ | +0.024 | +183 | +134 | +153 | +171 | +131 | 2.74×10¹⁸ |
| 300 | 10²¹ | +0.083 | +97 | +45 | +86 | +89 | +56 | 7.71×10¹⁸ |
| 600 | 10¹⁷ | −0.448 | +946 | +885 | +924 | +935 | +894 | 7.83×10¹⁴ |
| 600 | 3×10¹⁷ | −0.391 | +852 | +790 | +829 | +840 | +799 | 2.35×10¹⁵ |
| 600 | 10¹⁸ | −0.329 | +748 | +687 | +726 | +736 | +696 | 7.83×10¹⁵ |
| 600 | 3×10¹⁸ | −0.272 | +653 | +592 | +631 | +642 | +601 | 2.35×10¹⁶ |
| 600 | 10¹⁹ | −0.209 | +550 | +488 | +528 | +538 | +498 | 7.82×10¹⁶ |
| 600 | 3×10¹⁹ | −0.152 | +455 | +394 | +433 | +444 | +403 | 2.34×10¹⁷ |
| 600 | 10²⁰ | −0.088 | +352 | +290 | +332 | +341 | +302 | 7.71×10¹⁷ |
| 600 | 3×10²⁰ | −0.025 | +260 | +197 | +243 | +249 | +212 | 2.25×10¹⁸ |
| 600 | 10²¹ | +0.058 | +165 | +100 | +156 | +156 | +127 | 6.85×10¹⁸ |
| 900 | 10¹⁷ | −0.719 | +984 | +925 | +979 | +976 | +950 | 6.72×10¹⁴ |
| 900 | 3×10¹⁷ | −0.634 | +890 | +831 | +884 | +882 | +855 | 2.02×10¹⁵ |
| 900 | 10¹⁸ | −0.541 | +786 | +727 | +781 | +778 | +751 | 6.72×10¹⁵ |
| 900 | 3×10¹⁸ | −0.455 | +691 | +632 | +686 | +683 | +657 | 2.02×10¹⁶ |
| 900 | 10¹⁹ | −0.362 | +587 | +528 | +582 | +580 | +553 | 6.71×10¹⁶ |
| 900 | 3×10¹⁹ | −0.276 | +493 | +434 | +488 | +485 | +459 | 2.01×10¹⁷ |
| 900 | 10²⁰ | −0.181 | +389 | +330 | +385 | +382 | +356 | 6.66×10¹⁷ |
| 900 | 3×10²⁰ | −0.091 | +295 | +237 | +293 | +288 | +265 | 1.96×10¹⁸ |
| 900 | 10²¹ | +0.020 | +194 | +137 | +197 | +188 | +171 | 6.17×10¹⁸ |

With four different tenths of the k-points left out of the fit, the mean S at 300 K and 10¹⁹ holes per cm³ is +453.6, +454.4, +453.7 and +454.1.

With electrons, BoltzTraP2's sums give the following, with S in μV/K:

| T (K) | Net doping per cm³ | Fermi level into the band (eV) | S xx | S yy | S zz | Mean S | Mean S in the second model | σ/τ (S/(m s)) |
| --- | --- | --- | --- | --- | --- | --- | --- | --- |
| 300 | 10¹⁷ | −0.188 | −863 | −860 | −863 | −859 | −773 | 1.56×10¹⁵ |
| 300 | 3×10¹⁷ | −0.160 | −769 | −766 | −768 | −765 | −678 | 4.69×10¹⁵ |
| 300 | 10¹⁸ | −0.129 | −665 | −662 | −664 | −661 | −575 | 1.56×10¹⁶ |
| 300 | 3×10¹⁸ | −0.100 | −570 | −567 | −570 | −567 | −480 | 4.69×10¹⁶ |
| 300 | 10¹⁹ | −0.069 | −467 | −464 | −466 | −463 | −378 | 1.56×10¹⁷ |
| 300 | 3×10¹⁹ | −0.040 | −373 | −370 | −373 | −370 | −287 | 4.66×10¹⁷ |
| 300 | 10²⁰ | −0.006 | −273 | −270 | −272 | −269 | −195 | 1.52×10¹⁸ |
| 300 | 3×10²⁰ | +0.030 | −185 | −182 | −183 | −182 | −122 | 4.36×10¹⁸ |
| 300 | 10²¹ | +0.083 | −96 | −91 | −92 | −93 | −55 | 1.24×10¹⁹ |
| 600 | 10¹⁷ | −0.445 | −926 | −921 | −923 | −923 | −880 | 1.11×10¹⁵ |
| 600 | 3×10¹⁷ | −0.388 | −832 | −826 | −828 | −828 | −785 | 3.34×10¹⁵ |
| 600 | 10¹⁸ | −0.326 | −728 | −723 | −724 | −725 | −682 | 1.11×10¹⁶ |
| 600 | 3×10¹⁸ | −0.269 | −633 | −628 | −630 | −630 | −587 | 3.34×10¹⁶ |
| 600 | 10¹⁹ | −0.207 | −530 | −524 | −526 | −526 | −483 | 1.11×10¹⁷ |
| 600 | 3×10¹⁹ | −0.149 | −435 | −429 | −431 | −432 | −389 | 3.32×10¹⁷ |
| 600 | 10²⁰ | −0.085 | −331 | −326 | −328 | −328 | −288 | 1.09×10¹⁸ |
| 600 | 3×10²⁰ | −0.024 | −237 | −231 | −233 | −234 | −199 | 3.15×10¹⁸ |
| 600 | 10²¹ | +0.056 | −133 | −126 | −128 | −129 | −109 | 9.14×10¹⁸ |
| 900 | 10¹⁷ | −0.718 | −952 | −944 | −945 | −948 | −931 | 8.40×10¹⁴ |
| 900 | 3×10¹⁷ | −0.633 | −858 | −849 | −851 | −853 | −836 | 2.52×10¹⁵ |
| 900 | 10¹⁸ | −0.540 | −754 | −746 | −747 | −749 | −733 | 8.40×10¹⁵ |
| 900 | 3×10¹⁸ | −0.454 | −659 | −651 | −652 | −655 | −638 | 2.52×10¹⁶ |
| 900 | 10¹⁹ | −0.361 | −555 | −547 | −548 | −551 | −534 | 8.39×10¹⁶ |
| 900 | 3×10¹⁹ | −0.275 | −461 | −452 | −454 | −456 | −440 | 2.51×10¹⁷ |
| 900 | 10²⁰ | −0.180 | −357 | −348 | −350 | −352 | −337 | 8.26×10¹⁷ |
| 900 | 3×10²⁰ | −0.090 | −262 | −253 | −254 | −257 | −245 | 2.40×10¹⁸ |
| 900 | 10²¹ | +0.019 | −155 | −145 | −146 | −150 | −149 | 7.08×10¹⁸ |

With four different tenths of the k-points left out of the fit, the mean S at 300 K and 10¹⁹ electrons per cm³ is −462.3, −463.9, −463.4 and −456.9.

### Limits

The error bar on a Seebeck coefficient from the bands alone is its largest change when a tenth of the k-points is left out of the fit. That covers the sampling alone, and not the functional or the model. Along (0.10, 0.99, −0.10) and (−0.04, 0.10, 0.99) the holes' mass is over 3, so their motion that way would be by hopping, and band transport's values along it aren't to be believed. Along (−0.05, 0.03, 1.00) the electrons' mass is over 3, so their motion that way would be by hopping, and band transport's values along it aren't to be believed. No power factor is given. It would need the static permittivity and the elastic constants of this cell from DFT. The bands are taken as rigid, and as they are at 0 K. Whether the crystal can be doped so far, or survives these temperatures, isn't decided here.
